# Simulated properties of Li2Pb3XeO9, polymorph S98

The nominal charges in Li2Pb3XeO9 are Li +1, Pb +4, Xe +4 and O -2. A structure search gave the polymorphs and their orderings their names. “The learned potential” is the interatomic potential of that search. Our DFT code, like VASP, is a plane-wave DFT code. These logs supplement a report on the compound, whose other calculations supply the inputs that aren't derived here.

S98, an ordered state, as partly relaxed in r²SCAN+rVV10 with no U, in fractional coordinates:
P1; a 6.826, b 9.897, c 16.703, α 94.3, β 92.0, γ 90.3
Li 0.926 0.509 0.717
Li 0.399 0.280 0.517
Li 0.154 0.935 0.872
Li 0.391 0.783 0.496
Li 0.671 0.555 0.812
Li 0.918 0.312 0.575
Li 0.687 0.920 0.873
Li 0.901 0.797 0.540
Pb 0.398 0.362 0.723
Pb 0.645 0.066 0.590
Pb 0.913 0.224 0.785
Pb 0.908 0.847 0.738
Pb 0.642 0.574 0.585
Pb 0.892 0.125 0.425
Pb 0.870 0.599 0.411
Pb 0.159 0.067 0.593
Pb 0.433 0.184 0.894
Pb 0.412 0.829 0.746
Pb 0.159 0.568 0.576
Pb 0.154 0.570 0.886
Xe 0.910 0.790 0.198
Xe 0.336 0.390 0.325
Xe 0.412 0.916 0.328
Xe 0.814 0.306 0.186
O 0.422 0.966 0.856
O 0.611 0.237 0.796
O 0.649 0.935 0.686
O 0.408 0.200 0.634
O 0.402 0.469 0.525
O 0.673 0.212 0.506
O 0.782 0.567 0.025
O 0.641 0.548 0.979
O 0.240 0.820 0.028
O 0.409 0.504 0.823
O 0.683 0.752 0.805
O 0.664 0.457 0.685
O 0.397 0.690 0.642
O 0.394 0.963 0.536
O 0.663 0.710 0.492
O 0.662 0.996 0.049
O 0.707 0.901 0.004
O 0.274 0.526 0.099
O 0.913 0.019 0.836
O 0.218 0.236 0.801
O 0.165 0.938 0.691
O 0.906 0.170 0.659
O 0.888 0.474 0.517
O 0.121 0.214 0.506
O 0.050 0.316 0.996
O 0.907 0.247 0.975
O 0.165 0.921 0.003
O 0.920 0.447 0.823
O 0.145 0.756 0.810
O 0.132 0.427 0.664
O 0.911 0.685 0.644
O 0.899 0.977 0.525
O 0.116 0.704 0.485
O 0.310 0.189 0.114
O 0.309 0.092 0.155
O 0.400 0.590 0.138
Li has 3 to 5 O at 1.82–2.29 Å (uncounted ones from 2.27); Pb has 3 to 6 O at 2.08–2.32 Å; O–O contacts of 1.21–1.22 Å.
By those neighbours, the Li polyhedra share corners with one another and form chains; the Pb polyhedra share corners and edges with one another and form sheets; no two Xe share an anion. All the bonds between cations and anions together form isolated groups and sheets.

A calculation below may use another cell or other axes, or relax the structure again.

## Magnetism of Li2Pb3XeO9, polymorph S98

These runs are our DFT code's, and start from VASP's structure. Unless another functional is named they are based on r²SCAN, with a Hubbard U where the polymorph has one.

These runs look for the magnetic ground state. They fix a Hubbard U, try several fillings of the open shells, and go on to compare spin orders where there are any to compare.

Starting structure, polymorph S98, from a relaxation in r²SCAN+rVV10 that didn't meet its tolerances
atoms  volume (Å³ an atom)
60     18.741

The state that goes on, after relaxation of the cell and atoms in r²SCAN+D4, polymorph S98
state    atoms  volume (Å³ an atom)  space group  E (eV)         gap (eV)  moments (μB)
start 1  60     19.087               P1           -186782.30688  0.52      O |m| 0.00 to 0.58

The primitive cell to which the supercells and wavevectors below refer, and its spins, polymorph S98
a =   6.8132  -0.0011  -0.1171  (Å; length 6.814)
b =  -0.0439   9.9463  -0.0300  (Å; length 9.946)
c =  -0.7584  -1.2739  16.9168  (Å; length 16.982)
element  fractional position   moment (μB)
O        0.7187 0.6003 0.9746  +0.57
O        0.2480 0.8147 0.0251  +0.58
O        0.6480 0.0031 0.0482  +0.58
O        0.2810 0.5165 0.1095  +0.57
O        0.0234 0.3364 0.0008  +0.57
O        0.2840 0.1820 0.1129  +0.57

The order that is called the lowest from here on, polymorph S98
uuduuddduddu in 100/011/002

The lowest order after its own relaxation in r²SCAN+D4, polymorph S98. A supercell has its own k-mesh, so this energy doesn't compare with the primitive cell's
state         atoms  volume (Å³ an atom)  space group  E (eV)         gap (eV)  moments (μB)
lowest order  120    19.068               P1           -373564.64585  0.603     O |m| 0.00 to 0.58



Our DFT code, the lowest of the runs with spin–orbit coupling, polymorph S98. Fully relativistic potentials give this energy a zero of its own
Magnetization: |M| = 0.0000 μB,  M = (+0.0000, -0.0000, +0.0000) μB
E sigma→0 (E₀):  -372756.574660 eV

Our DFT code, high-frequency dielectric response in HSE06, polymorph S98
The run left the spins that it started with, so it sets no share of exact exchange, and the final method is HSE06+D4.

On the structure relaxed in HSE06+D4, polymorph S98 (120 atoms, P1, 19.113 Å³ an atom). The gaps are between the points of a coarse k-mesh, and so are upper limits
method and order          E (eV)         gap (eV)  net moment (μB)  moments (μB)
HSE06+D4, lowest order    -373115.95103  1.753     -4.0             O |m| 0.00 to 0.57
HSE06+D4, parallel spins  -373115.92952  1.618     24.0             O |m| 0.00 to 0.57
runs in which some moments turned over or changed size, to under a third, and which so ended in another state than they started in: the first row

The lowest order's own cell after that relaxation, and its moments over 0.3 μB, polymorph S98
a =   6.7538   0.0014  -0.0846  (Å; length 6.754)
b =  -0.7071   8.6658  17.1864  (Å; length 19.261)
c =   0.0793 -19.7667   0.0046  (Å; length 19.767)
element  fractional position   moment (μB)
O        0.6958 0.9804 0.1882  +0.55
O        0.6353 0.0078 0.7511  -0.55
O        0.2763 0.0347 0.1028  +0.57
O        0.6912 0.0457 0.0207  -0.57
O        0.7387 0.9990 0.0406  -0.54
O        0.2679 0.1205 0.2994  +0.55
O        0.0217 0.0051 0.8347  +0.56
O        0.9489 0.9792 0.8741  +0.55
O        0.1871 0.0027 0.0440  +0.54
O        0.3261 0.1144 0.4624  -0.56
O        0.2933 0.1556 0.5271  -0.56
O        0.3774 0.1605 0.2828  +0.56
O        0.6958 0.9804 0.6882  -0.55
O        0.6353 0.0078 0.2511  +0.55
O        0.2763 0.0347 0.6028  -0.57
O        0.6912 0.0457 0.5207  +0.57
O        0.7387 0.9990 0.5406  +0.54
O        0.2679 0.1205 0.7994  -0.55
O        0.0217 0.0051 0.3347  -0.56
O        0.9489 0.9792 0.3741  -0.55
O        0.1871 0.0027 0.5440  -0.54
O        0.3261 0.1144 0.9624  +0.56
O        0.2933 0.1556 0.0271  +0.56
O        0.3774 0.1605 0.7828  -0.56

Our DFT code, HSE06+D4, polymorph S98: the lowest order once more, with slower mixing and whole bands filled, since none of the final hybrid runs ended in it. It is on the structure that r²SCAN+D4 relaxed, at 500 eV and on a 2×1×1 k-mesh
Crystal: 120 atoms, lattice volume = 2288.142 Å³
Magnetization: 0.0000 μB (440.0000 up, 440.0000 down)
Absolute magnetization: 24.7581 μB (∫|ρ↑−ρ↓|, with the PAW one-centre terms)
E sigma→0 (E₀):  -373115.388939 eV
gap on that mesh (eV): 1.460
element  moment in r²SCAN (μB)  in HSE06 (μB)
O        +0.57                  +0.56
O        -0.57                  -0.57
O        +0.57                  +0.59
O        -0.58                  -0.58
O        -0.55                  -0.55
O        +0.57                  +0.57
O        +0.57                  +0.57
O        +0.55                  +0.56
O        +0.52                  +0.53
O        -0.57                  -0.57
O        -0.57                  -0.57
O        +0.57                  +0.57
O        -0.57                  -0.56
O        +0.57                  +0.57
O        -0.57                  -0.59
O        +0.58                  +0.58
O        +0.55                  +0.55
O        -0.57                  -0.57
O        -0.57                  -0.57
O        -0.55                  -0.56
O        -0.52                  -0.53
O        +0.57                  +0.57
O        +0.57                  +0.57
O        -0.57                  -0.57

### Limits

An order is the lowest only among the collinear ones that were tried, and on the one state of the open shells that they started from. Any temperature is for classical spins with fitted couplings. For an open f shell that isn't half filled, those leave out the shell's large anisotropy, and the temperature is no prediction.

## Charges and bonding of Li2Pb3XeO9 in polymorph S98

It is one ordered structure, in space group P1.

Bader's analysis divides space at the surfaces across which the electron density has no gradient, so that each nucleus has a basin. The basins were found in the density of all electrons, rebuilt from the projector-augmented waves, with the weights of Yu and Trinkle in critic2. The smooth valence density was then added up in them, since a grid can't resolve the cusps at the nuclei.

The cell has 60 atoms, and these vectors in Å, which fix the axes x, y and z and all fractional coordinates: a₁ = (6.8258, -0.0011, -0.0236); a₂ = (-0.0441, 9.8968, -0.0124); a₃ = (-0.5322, -1.2374, 16.6485). The density is that of r²SCAN+rVV10 in VASP at 600 eV, on a 4×3×2 mesh of k-points, and is tabulated on a grid of 120×180×288 points. No Hubbard U is added. The spins are in the lowest collinear order that was found for a cell of 60 atoms, with opposed sublattices.

```
       N       E                     dE             d eps       ncg     rms          rms(c)
DAV:   1     0.100737862963E+05    0.10074E+05   -0.21664E+05 18712   0.242E+03
DAV:   2     0.191026083825E+04   -0.81635E+04   -0.77355E+04 18712   0.982E+02
DAV:   3    -0.571753150811E+03   -0.24820E+04   -0.23078E+04 21520   0.605E+02
DAV:   4    -0.119941989521E+04   -0.62767E+03   -0.60410E+03 29616   0.329E+02
DAV:   5    -0.125068165219E+04   -0.51262E+02   -0.48508E+02 29096   0.103E+02
DAV:   6    -0.125379274506E+04   -0.31111E+01   -0.30031E+01 29936   0.250E+01    0.500E+01
DAV:   7    -0.107099055112E+04    0.18280E+03   -0.57180E+01 27232   0.679E+01    0.349E+01
DAV:   8    -0.106226140116E+04    0.87291E+01   -0.46455E+01 29800   0.271E+01    0.265E+01
DAV:   9    -0.105979230773E+04    0.24691E+01   -0.15034E+01 31104   0.159E+01    0.260E+01
DAV:  10    -0.105854498435E+04    0.12473E+01   -0.33760E+01 29904   0.815E+00    0.203E+01
DAV:  11    -0.105939800767E+04   -0.85302E+00   -0.11902E+00 26336   0.416E+00    0.168E+01
DAV:  12    -0.105822674660E+04    0.11713E+01   -0.71709E+00 26776   0.126E+01    0.689E+00
DAV:  13    -0.105889778956E+04   -0.67104E+00   -0.19270E+00 28440   0.582E+00    0.257E+00
DAV:  14    -0.105880466427E+04    0.93125E-01   -0.41000E-01 28760   0.343E+00    0.178E+00
DAV:  15    -0.105872353200E+04    0.81132E-01   -0.15549E-01 28888   0.246E+00    0.139E+00
DAV:  16    -0.105866145580E+04    0.62076E-01   -0.56611E-02 27552   0.150E+00    0.966E-01
DAV:  17    -0.105860418313E+04    0.57273E-01   -0.45616E-02 28992   0.164E+00    0.491E-01
DAV:  18    -0.105857991037E+04    0.24273E-01   -0.40830E-02 28944   0.113E+00    0.337E-01
DAV:  19    -0.105856512809E+04    0.14782E-01   -0.16131E-02 28904   0.873E-01    0.207E-01
DAV:  20    -0.105855995185E+04    0.51762E-02   -0.89748E-03 28232   0.504E-01    0.148E-01
DAV:  21    -0.105855827650E+04    0.16754E-02   -0.40669E-03 25792   0.304E-01    0.834E-02
DAV:  22    -0.105855801589E+04    0.26061E-03   -0.16698E-03 26232   0.177E-01    0.550E-02
DAV:  23    -0.105855799124E+04    0.24653E-04   -0.36061E-04 22040   0.868E-02    0.362E-02
DAV:  24    -0.105855802150E+04   -0.30268E-04   -0.14800E-04 20608   0.508E-02    0.173E-02
DAV:  25    -0.105855803157E+04   -0.10069E-04   -0.38212E-05 14632   0.328E-02
   1 F= -.10585580E+04 E0= -.10585580E+04  d E =-.120587E-15  mag=     0.0004
```

This is critic2's table, with the atoms in order of atomic number. Volumes are in bohr³, each of 0.14818 Å³. The last column has the valence electrons in each basin, and the columns cp, ncp and mult, which label the sites, aren't used. Nor are Pop and Lap, the sums of the whole density and its Laplacian, which the cusps spoil.

```
* Integrated atomic properties
# Integrable properties 1 to 4
# Id   cp   ncp   Name  Z   mult     Volume            Pop             Lap          electrons
  1    1    1      Li   3   --   2.03753334E+01  2.11565960E+00  5.24499127E-02  2.11579074E+00
  2    2    2      Li   3   --   2.27448012E+01  2.10278440E+00  6.08633983E-02  2.10272601E+00
  3    3    3      Li   3   --   2.18053512E+01  2.10854621E+00 -4.56633697E-02  2.10874129E+00
  4    4    4      Li   3   --   2.39093004E+01  2.09911703E+00  1.82472760E-01  2.09793242E+00
  5    5    5      Li   3   --   2.24640866E+01  2.10432417E+00 -9.11778046E-02  2.10432858E+00
  6    6    6      Li   3   --   2.08243908E+01  2.10205356E+00  4.63931267E-02  2.10221341E+00
  7    7    7      Li   3   --   2.19655138E+01  2.10803890E+00 -9.38239876E-03  2.10859821E+00
  8    8    8      Li   3   --   2.01048642E+01  2.11655868E+00  1.25798255E-01  2.11676807E+00
  9    9    9      O    8   --   1.15606418E+02  9.26165317E+00 -1.48624151E-01  7.27587960E+00
  10   10   10     O    8   --   9.65793298E+01  9.09744251E+00  1.61900748E-01  7.10334852E+00
  11   11   11     O    8   --   9.56389532E+01  9.11118786E+00 -9.57838742E-01  7.11646813E+00
  12   12   12     O    8   --   9.06300846E+01  9.14664724E+00 -4.04168044E-01  7.14455826E+00
  13   13   13     O    8   --   1.10309901E+02  9.17127932E+00 -2.57881380E-01  7.16879236E+00
  14   14   14     O    8   --   1.19965699E+02  9.20352103E+00 -3.86778570E-01  7.21322063E+00
  15   15   15     O    8   --   1.22822101E+02  8.04040247E+00 -2.79118646E-02  6.02992322E+00
  16   16   16     O    8   --   1.25836238E+02  8.03734544E+00 -3.66724118E-03  6.02163169E+00
  17   17   17     O    8   --   1.27770768E+02  8.02846488E+00 -8.83837618E-02  6.01342024E+00
  18   18   18     O    8   --   1.10674441E+02  9.20931253E+00  1.55573237E-01  7.18264351E+00
  19   19   19     O    8   --   1.24532811E+02  9.22916040E+00 -6.41462409E-02  7.22382561E+00
  20   20   20     O    8   --   1.01669082E+02  9.19493998E+00  2.86626654E-01  7.20038496E+00
  21   21   21     O    8   --   9.76791562E+01  9.14368036E+00  2.39554648E-01  7.13357857E+00
  22   22   22     O    8   --   1.13394075E+02  9.15111533E+00  2.94411620E-01  7.16381115E+00
  23   23   23     O    8   --   1.21584010E+02  9.23190974E+00  1.13227859E-01  7.24692488E+00
  24   24   24     O    8   --   1.27838223E+02  7.97771081E+00  2.14898479E-02  5.98907460E+00
  25   25   25     O    8   --   1.22644619E+02  8.08665922E+00  1.16551321E-01  6.05460472E+00
  26   26   26     O    8   --   1.30222691E+02  8.00652281E+00  8.79720974E-02  6.01798468E+00
  27   27   27     O    8   --   1.23054469E+02  9.24331857E+00  2.05920250E-01  7.26284262E+00
  28   28   28     O    8   --   9.53612236E+01  9.10083658E+00 -3.94690559E-02  7.11576083E+00
  29   29   29     O    8   --   9.58534921E+01  9.14694460E+00 -1.47176135E-01  7.10756515E+00
  30   30   30     O    8   --   9.12114942E+01  9.14773865E+00 -3.98712447E-01  7.15896501E+00
  31   31   31     O    8   --   9.96856244E+01  9.18070840E+00  1.54448513E-02  7.19126075E+00
  32   32   32     O    8   --   1.14287790E+02  9.21202985E+00 -1.90690192E-01  7.23052676E+00
  33   33   33     O    8   --   1.05311628E+02  8.06572027E+00  1.13741712E-02  6.03203739E+00
  34   34   34     O    8   --   1.15477431E+02  8.03412705E+00 -2.97876847E-01  6.04262063E+00
  35   35   35     O    8   --   1.19443049E+02  8.11877020E+00 -1.28412790E-02  6.09448579E+00
  36   36   36     O    8   --   1.12757895E+02  9.23185106E+00  1.72663845E-01  7.24703238E+00
  37   37   37     O    8   --   1.06883211E+02  9.19919914E+00  8.34312967E-02  7.20281816E+00
  38   38   38     O    8   --   9.89757023E+01  9.21898836E+00  4.41249961E-01  7.19801165E+00
  39   39   39     O    8   --   9.55269162E+01  9.20576649E+00 -2.14879935E-01  7.22730394E+00
  40   40   40     O    8   --   1.05703020E+02  9.23130971E+00  5.38236242E-02  7.20434963E+00
  41   41   41     O    8   --   1.29022527E+02  9.23865965E+00 -1.24071530E-01  7.24147217E+00
  42   42   42     O    8   --   1.23182418E+02  8.07416104E+00 -3.62905523E-01  6.01609236E+00
  43   43   43     O    8   --   1.35269307E+02  7.99442152E+00  4.19285880E-02  6.01175507E+00
  44   44   44     O    8   --   1.42763526E+02  8.06766725E+00 -2.05717903E-01  6.01114279E+00
  45   45   45     Xe   54  --   4.23830383E+02  5.67531829E+01 -9.97438694E-02  7.98296004E+00
  46   46   46     Xe   54  --   3.99046547E+02  5.23083265E+01  3.87772596E-01  7.99524270E+00
  47   47   47     Xe   54  --   4.12707369E+02  5.22009895E+01 -2.28085694E-01  7.99638652E+00
  48   48   48     Xe   54  --   4.17182106E+02  5.22413093E+01  2.82419095E-01  7.98320364E+00
  49   49   49     Pb   82  --   9.46150487E+01  8.29742199E+01 -2.57069379E-02  1.38625907E+01
  50   50   50     Pb   82  --   9.68047564E+01  7.95458417E+01  8.85609528E-01  1.38975615E+01
  51   51   51     Pb   82  --   1.06467586E+02  7.62824918E+01  4.41579636E-01  1.39427068E+01
  52   52   52     Pb   82  --   9.60702377E+01  7.60043350E+01 -3.08031219E-01  1.39380253E+01
  53   53   53     Pb   82  --   9.59298735E+01  7.85481427E+01  3.07457238E-01  1.39309912E+01
  54   54   54     Pb   82  --   2.53753434E+02  7.71194376E+01 -1.04456337E-01  1.47786488E+01
  55   55   55     Pb   82  --   2.44453812E+02  7.61703592E+01 -1.93568889E-02  1.47775372E+01
  56   56   56     Pb   82  --   9.68984391E+01  8.02881861E+01  4.62441140E-02  1.39058932E+01
  57   57   57     Pb   82  --   2.13322780E+02  8.04415700E+01  1.57854231E-01  1.47155441E+01
  58   58   58     Pb   82  --   1.01148934E+02  7.83283795E+01  7.08571010E-02  1.39136975E+01
  59   59   59     Pb   82  --   9.62125009E+01  8.24186703E+01  3.67226301E-02  1.39341457E+01
  60   60   60     Pb   82  --   2.00287332E+02  7.73326786E+01 -3.22292878E-01  1.46916480E+01
------------------------------------------------------------------------------------------------
  Sum                            7.58809411E+03  1.49285638E+03 -3.79386522E-11  4.64000000E+02
```

critic2 took 21.4 s, reading the grids included, with 16 threads (Intel(R) Xeon(R) Processor).

The basins hold 464.000 of the cell's 464 valence electrons, and fill 1124.44 of its 1124.44 Å³. An atom's charge is the valence count that the calculation gives it, less the electrons N in its basin. Its radius is that of a sphere of the basin's volume.

The moments are sums of VASP's spin density in soft-edged spheres round the atoms, as large as can be without overlapping (radii O 0.55 Å). They miss the spin between the spheres, so they can lie below VASP's projected moments.

| Site | Atoms | Fractional position | Valence | N | Charge (e) | Volume (Å³) | Radius (Å) | Moment in a sphere (μB) |
| --- | --- | --- | --- | --- | --- | --- | --- | --- |
| Li1 | 1 | 0.926 0.509 0.717 | 3 | 2.116 | +0.884 | 3.02 | 0.90 | 0.00 |
| Li2 | 1 | 0.399 0.280 0.517 | 3 | 2.103 | +0.897 | 3.37 | 0.93 | 0.00 |
| Li3 | 1 | 0.154 0.935 0.872 | 3 | 2.109 | +0.891 | 3.23 | 0.92 | 0.00 |
| Li4 | 1 | 0.391 0.783 0.496 | 3 | 2.098 | +0.902 | 3.54 | 0.95 | 0.00 |
| Li5 | 1 | 0.671 0.555 0.812 | 3 | 2.104 | +0.896 | 3.33 | 0.93 | 0.00 |
| Li6 | 1 | 0.918 0.312 0.575 | 3 | 2.102 | +0.898 | 3.09 | 0.90 | 0.00 |
| Li7 | 1 | 0.687 0.920 0.873 | 3 | 2.109 | +0.891 | 3.26 | 0.92 | 0.00 |
| Li8 | 1 | 0.901 0.797 0.540 | 3 | 2.117 | +0.883 | 2.98 | 0.89 | 0.00 |
| Pb1 | 1 | 0.399 0.362 0.723 | 16 | 13.863 | +2.137 | 14.02 | 1.50 | 0.00 |
| Pb2 | 1 | 0.645 0.066 0.590 | 16 | 13.898 | +2.102 | 14.35 | 1.51 | 0.00 |
| Pb3 | 1 | 0.913 0.224 0.785 | 16 | 13.943 | +2.057 | 15.78 | 1.56 | 0.00 |
| Pb4 | 1 | 0.908 0.847 0.738 | 16 | 13.938 | +2.062 | 14.24 | 1.50 | 0.00 |
| Pb5 | 1 | 0.642 0.574 0.585 | 16 | 13.931 | +2.069 | 14.22 | 1.50 | 0.00 |
| Pb6 | 1 | 0.892 0.125 0.425 | 16 | 14.779 | +1.221 | 37.60 | 2.08 | 0.00 |
| Pb7 | 1 | 0.870 0.599 0.411 | 16 | 14.777 | +1.223 | 36.22 | 2.05 | 0.00 |
| Pb8 | 1 | 0.159 0.067 0.593 | 16 | 13.906 | +2.094 | 14.36 | 1.51 | 0.00 |
| Pb9 | 1 | 0.433 0.184 0.894 | 16 | 14.716 | +1.284 | 31.61 | 1.96 | 0.00 |
| Pb10 | 1 | 0.412 0.829 0.746 | 16 | 13.914 | +2.086 | 14.99 | 1.53 | 0.00 |
| Pb11 | 1 | 0.159 0.569 0.576 | 16 | 13.934 | +2.066 | 14.26 | 1.50 | 0.00 |
| Pb12 | 1 | 0.154 0.570 0.886 | 16 | 14.692 | +1.308 | 29.68 | 1.92 | 0.00 |
| Xe1 | 1 | 0.910 0.790 0.198 | 8 | 7.983 | +0.017 | 62.81 | 2.47 | 0.00 |
| Xe2 | 1 | 0.336 0.390 0.325 | 8 | 7.995 | +0.005 | 59.13 | 2.42 | 0.00 |
| Xe3 | 1 | 0.412 0.916 0.328 | 8 | 7.996 | +0.004 | 61.16 | 2.44 | 0.00 |
| Xe4 | 1 | 0.814 0.306 0.186 | 8 | 7.983 | +0.017 | 61.82 | 2.45 | 0.00 |
| O1 | 1 | 0.422 0.966 0.856 | 6 | 7.276 | -1.276 | 17.13 | 1.60 | 0.00 |
| O2 | 1 | 0.611 0.237 0.796 | 6 | 7.103 | -1.103 | 14.31 | 1.51 | 0.00 |
| O3 | 1 | 0.649 0.935 0.686 | 6 | 7.117 | -1.117 | 14.17 | 1.50 | 0.00 |
| O4 | 1 | 0.408 0.200 0.634 | 6 | 7.145 | -1.145 | 13.43 | 1.47 | 0.00 |
| O5 | 1 | 0.402 0.469 0.525 | 6 | 7.169 | -1.169 | 16.35 | 1.57 | 0.00 |
| O6 | 1 | 0.673 0.212 0.506 | 6 | 7.213 | -1.213 | 17.78 | 1.62 | 0.00 |
| O7 | 1 | 0.782 0.567 0.025 | 6 | 6.030 | -0.030 | 18.20 | 1.63 | +0.58 |
| O8 | 1 | 0.641 0.548 0.979 | 6 | 6.022 | -0.022 | 18.65 | 1.65 | +0.58 |
| O9 | 1 | 0.240 0.820 0.028 | 6 | 6.013 | -0.013 | 18.93 | 1.65 | -0.58 |
| O10 | 1 | 0.409 0.504 0.823 | 6 | 7.183 | -1.183 | 16.40 | 1.58 | 0.00 |
| O11 | 1 | 0.683 0.752 0.805 | 6 | 7.224 | -1.224 | 18.45 | 1.64 | 0.00 |
| O12 | 1 | 0.664 0.457 0.685 | 6 | 7.200 | -1.200 | 15.07 | 1.53 | 0.00 |
| O13 | 1 | 0.397 0.690 0.642 | 6 | 7.134 | -1.134 | 14.47 | 1.51 | 0.00 |
| O14 | 1 | 0.394 0.963 0.536 | 6 | 7.164 | -1.164 | 16.80 | 1.59 | 0.00 |
| O15 | 1 | 0.663 0.710 0.492 | 6 | 7.247 | -1.247 | 18.02 | 1.63 | 0.00 |
| O16 | 1 | 0.662 0.996 0.049 | 6 | 5.989 | +0.011 | 18.94 | 1.65 | +0.59 |
| O17 | 1 | 0.707 0.901 0.004 | 6 | 6.055 | -0.055 | 18.17 | 1.63 | +0.56 |
| O18 | 1 | 0.274 0.526 0.099 | 6 | 6.018 | -0.018 | 19.30 | 1.66 | -0.58 |
| O19 | 1 | 0.913 0.019 0.836 | 6 | 7.263 | -1.263 | 18.23 | 1.63 | +0.01 |
| O20 | 1 | 0.218 0.236 0.801 | 6 | 7.116 | -1.116 | 14.13 | 1.50 | 0.00 |
| O21 | 1 | 0.165 0.938 0.691 | 6 | 7.108 | -1.108 | 14.20 | 1.50 | 0.00 |
| O22 | 1 | 0.906 0.170 0.659 | 6 | 7.159 | -1.159 | 13.52 | 1.48 | 0.00 |
| O23 | 1 | 0.888 0.474 0.517 | 6 | 7.191 | -1.191 | 14.77 | 1.52 | 0.00 |
| O24 | 1 | 0.121 0.214 0.506 | 6 | 7.231 | -1.231 | 16.94 | 1.59 | 0.00 |
| O25 | 1 | 0.050 0.316 0.996 | 6 | 6.032 | -0.032 | 15.61 | 1.55 | +0.57 |
| O26 | 1 | 0.907 0.247 0.975 | 6 | 6.043 | -0.043 | 17.11 | 1.60 | +0.56 |
| O27 | 1 | 0.165 0.921 0.003 | 6 | 6.095 | -0.095 | 17.70 | 1.62 | -0.53 |
| O28 | 1 | 0.920 0.447 0.823 | 6 | 7.247 | -1.247 | 16.71 | 1.59 | -0.02 |
| O29 | 1 | 0.145 0.756 0.810 | 6 | 7.203 | -1.203 | 15.84 | 1.56 | 0.00 |
| O30 | 1 | 0.132 0.427 0.664 | 6 | 7.198 | -1.198 | 14.67 | 1.52 | 0.00 |
| O31 | 1 | 0.911 0.685 0.644 | 6 | 7.227 | -1.227 | 14.16 | 1.50 | 0.00 |
| O32 | 1 | 0.899 0.977 0.525 | 6 | 7.204 | -1.204 | 15.66 | 1.55 | 0.00 |
| O33 | 1 | 0.116 0.704 0.485 | 6 | 7.242 | -1.242 | 19.12 | 1.66 | 0.00 |
| O34 | 1 | 0.310 0.189 0.114 | 6 | 6.016 | -0.016 | 18.25 | 1.63 | -0.58 |
| O35 | 1 | 0.309 0.092 0.155 | 6 | 6.012 | -0.012 | 20.04 | 1.69 | -0.58 |
| O36 | 1 | 0.400 0.590 0.138 | 6 | 6.011 | -0.011 | 21.16 | 1.72 | -0.58 |

For an error bar the charges were found again in r²SCAN with lighter settings: 500 eV, a 2×1×1 mesh, a grid of 96×144×240 points and no rVV10.

```
* Integrated atomic properties
# Integrable properties 1 to 4
# Id   cp   ncp   Name  Z   mult     Volume            Pop             Lap          electrons
  1    1    1      Li   3   --   2.05243886E+01  2.11647437E+00  3.17609196E-01  2.11622452E+00
  2    2    2      Li   3   --   2.27575628E+01  2.10207593E+00  1.80351849E-02  2.10201967E+00
  3    3    3      Li   3   --   2.18795519E+01  2.10858877E+00  9.84522508E-02  2.10878824E+00
  4    4    4      Li   3   --   2.39701529E+01  2.09721940E+00  4.49962892E-02  2.09787138E+00
  5    5    5      Li   3   --   2.24678516E+01  2.10387968E+00 -1.24307722E-01  2.10381218E+00
  6    6    6      Li   3   --   2.09395495E+01  2.10610692E+00  5.20599845E-03  2.10239530E+00
  7    7    7      Li   3   --   2.20723051E+01  2.10831336E+00 -3.93474356E-03  2.10887330E+00
  8    8    8      Li   3   --   2.01926122E+01  2.11592785E+00 -6.04019387E-01  2.11692583E+00
  9    9    9      O    8   --   1.15292748E+02  9.22554272E+00  2.67246039E-02  7.27502049E+00
  10   10   10     O    8   --   9.63600657E+01  9.11606954E+00  1.45002644E-01  7.10197671E+00
  11   11   11     O    8   --   9.56670408E+01  9.06293402E+00  4.88275070E-02  7.11775666E+00
  12   12   12     O    8   --   9.06039154E+01  9.24211690E+00 -2.27146897E-01  7.14429219E+00
  13   13   13     O    8   --   1.10310963E+02  9.12933165E+00 -3.59670573E-01  7.16974750E+00
  14   14   14     O    8   --   1.19711522E+02  9.15810526E+00  6.37704088E-02  7.21304144E+00
  15   15   15     O    8   --   1.22936655E+02  8.08191535E+00 -3.40476228E-02  6.02892669E+00
  16   16   16     O    8   --   1.25873121E+02  8.02736583E+00  4.37771829E-03  6.02154233E+00
  17   17   17     O    8   --   1.29416036E+02  8.04694347E+00 -2.23086599E-02  6.01564428E+00
  18   18   18     O    8   --   1.10465038E+02  9.13433712E+00  1.65843820E-01  7.18134687E+00
  19   19   19     O    8   --   1.24336894E+02  9.18933198E+00  5.53126391E-03  7.22512367E+00
  20   20   20     O    8   --   1.01615581E+02  9.17874947E+00 -3.56594195E-02  7.20022516E+00
  21   21   21     O    8   --   9.76671139E+01  9.18276626E+00 -2.61195226E-01  7.13438331E+00
  22   22   22     O    8   --   1.13341221E+02  9.13385161E+00 -2.59607563E-01  7.16345606E+00
  23   23   23     O    8   --   1.21304096E+02  9.24144466E+00  7.56637531E-02  7.24705430E+00
  24   24   24     O    8   --   1.27862452E+02  7.93927735E+00  1.83596605E-02  5.98909056E+00
  25   25   25     O    8   --   1.23191795E+02  8.10041042E+00 -9.12021344E-03  6.05609868E+00
  26   26   26     O    8   --   1.30490945E+02  8.02030112E+00 -2.19147465E-01  6.01914522E+00
  27   27   27     O    8   --   1.22873061E+02  9.23568328E+00  5.72616112E-01  7.26357672E+00
  28   28   28     O    8   --   9.51979305E+01  9.22782445E+00 -5.84063188E-01  7.11431296E+00
  29   29   29     O    8   --   9.58215643E+01  9.17415860E+00  2.12339768E-01  7.10733319E+00
  30   30   30     O    8   --   9.11834820E+01  9.17484446E+00  9.52647553E-04  7.15934275E+00
  31   31   31     O    8   --   9.94496629E+01  9.21131073E+00  1.36341709E-01  7.19194049E+00
  32   32   32     O    8   --   1.14051256E+02  9.18746697E+00 -5.26576481E-01  7.23038175E+00
  33   33   33     O    8   --   1.05431365E+02  8.03622382E+00  7.34790734E-02  6.03312385E+00
  34   34   34     O    8   --   1.15592126E+02  8.07182558E+00 -1.41665089E-02  6.04266687E+00
  35   35   35     O    8   --   1.19490228E+02  8.08215487E+00 -9.80327310E-02  6.09427689E+00
  36   36   36     O    8   --   1.12501950E+02  9.18804959E+00  3.73850977E-01  7.24481816E+00
  37   37   37     O    8   --   1.06791702E+02  9.21627503E+00 -1.47698404E-01  7.20526931E+00
  38   38   38     O    8   --   9.89238799E+01  9.14365205E+00  8.92836377E-01  7.19824328E+00
  39   39   39     O    8   --   9.54543136E+01  9.16144638E+00  3.06302280E-01  7.22757186E+00
  40   40   40     O    8   --   1.05428040E+02  9.20760461E+00 -1.12449101E+00  7.20483643E+00
  41   41   41     O    8   --   1.28700404E+02  9.21892006E+00 -2.25149438E-01  7.24132243E+00
  42   42   42     O    8   --   1.23138373E+02  7.98545909E+00  2.58707988E-02  6.01736305E+00
  43   43   43     O    8   --   1.34651842E+02  8.00247017E+00  6.03354049E-02  6.00997090E+00
  44   44   44     O    8   --   1.42006398E+02  7.99103962E+00  6.80103475E-02  6.01091995E+00
  45   45   45     Xe   54  --   4.24475882E+02  5.14150952E+01 -1.39130708E-01  7.98388525E+00
  46   46   46     Xe   54  --   3.99260705E+02  5.77156078E+01  2.32345039E-01  7.99581974E+00
  47   47   47     Xe   54  --   4.12307081E+02  5.21925707E+01  5.53783420E-01  7.99631425E+00
  48   48   48     Xe   54  --   4.17617368E+02  5.26718644E+01 -2.53781121E-02  7.98422352E+00
  49   49   49     Pb   82  --   9.47865436E+01  7.52076613E+01  2.66147791E-02  1.38637686E+01
  50   50   50     Pb   82  --   9.67176683E+01  7.52020440E+01 -4.93816565E-02  1.38965092E+01
  51   51   51     Pb   82  --   1.06485756E+02  7.32840254E+01  6.83645374E-02  1.39449520E+01
  52   52   52     Pb   82  --   9.60857762E+01  9.02214158E+01  2.24487201E-01  1.39383365E+01
  53   53   53     Pb   82  --   9.59841967E+01  7.30179486E+01  3.49117775E-02  1.39309884E+01
  54   54   54     Pb   82  --   2.54175589E+02  8.10852785E+01  4.19931224E-01  1.47778204E+01
  55   55   55     Pb   82  --   2.44889555E+02  7.42065520E+01  8.22911344E-03  1.47771430E+01
  56   56   56     Pb   82  --   9.68353223E+01  7.61036139E+01  8.74700669E-02  1.39056066E+01
  57   57   57     Pb   82  --   2.13049277E+02  7.32692255E+01  1.35494355E-02  1.47133439E+01
  58   58   58     Pb   82  --   1.01273367E+02  7.48405652E+01 -3.72808852E-02  1.39134782E+01
  59   59   59     Pb   82  --   9.61791327E+01  7.69862195E+01 -2.13595080E-01  1.39337459E+01
  60   60   60     Pb   82  --   2.00032131E+02  7.71140483E+01 -8.59126877E-02  1.46860135E+01
------------------------------------------------------------------------------------------------
  Sum                            7.58809411E+03  1.46811953E+03 -1.87402038E-11  4.64000002E+02
```

critic2 took 14.6 s, reading the grids included, with 16 threads (AMD EPYC).

Then they were found with those settings in the hybrid HSE06.

```
       N       E                     dE             d eps       ncg     rms          rms(c)
DAV:   1    -0.387020731426E+03   -0.38702E+03   -0.28516E+01  2760   0.666E+01    0.564E+00
DAV:   2    -0.386994500539E+03    0.26231E-01   -0.27274E+00  3408   0.106E+01    0.469E+00
DAV:   3    -0.386758655663E+03    0.23584E+00   -0.42618E-01  3312   0.756E+00    0.334E+00
DAV:   4    -0.386674739215E+03    0.83916E-01   -0.18856E-01  3424   0.462E+00    0.236E+00
DAV:   5    -0.386641661186E+03    0.33078E-01   -0.53341E-02  2952   0.246E+00    0.169E+00
DAV:   6    -0.386626796568E+03    0.14865E-01   -0.19348E-02  2520   0.135E+00    0.122E+00
DAV:   7    -0.386619916740E+03    0.68798E-02   -0.10401E-02  2312   0.817E-01    0.893E-01
DAV:   8    -0.386616448342E+03    0.34684E-02   -0.41587E-03  1720   0.530E-01    0.661E-01
DAV:   9    -0.386614370250E+03    0.20781E-02   -0.27357E-03  1408   0.359E-01    0.492E-01
DAV:  10    -0.386612980669E+03    0.13896E-02   -0.11854E-03  1184   0.268E-01    0.363E-01
DAV:  11    -0.386611997231E+03    0.98344E-03   -0.14749E-03  1176   0.225E-01    0.270E-01
DAV:  12    -0.386611258076E+03    0.73915E-03   -0.10138E-03  1088   0.201E-01    0.200E-01
DAV:  13    -0.386610673748E+03    0.58433E-03   -0.94223E-04  1104   0.205E-01    0.149E-01
DAV:  14    -0.386610210934E+03    0.46281E-03   -0.82606E-04  1160   0.178E-01
   1 F= -.38661021E+03 E0= -.38661021E+03  d E =-.531832E-63  mag=    -0.0000
```

```
* Integrated atomic properties
# Integrable properties 1 to 4
# Id   cp   ncp   Name  Z   mult     Volume            Pop             Lap          electrons
  1    1    1      Li   3   --   2.07210536E+01  2.12007483E+00  2.15924287E-01  2.11937404E+00
  2    2    2      Li   3   --   2.29542461E+01  2.10545846E+00  1.84845117E-02  2.10488014E+00
  3    3    3      Li   3   --   2.20962444E+01  2.11230215E+00  6.28406963E-02  2.11237181E+00
  4    4    4      Li   3   --   2.41904756E+01  2.10046400E+00  8.83275270E-02  2.10061940E+00
  5    5    5      Li   3   --   2.26624047E+01  2.10747574E+00 -1.28903901E-01  2.10700990E+00
  6    6    6      Li   3   --   2.11187136E+01  2.10955662E+00  2.00930478E-02  2.10534897E+00
  7    7    7      Li   3   --   2.22798440E+01  2.11208400E+00 -7.33549355E-03  2.11254379E+00
  8    8    8      Li   3   --   2.03710632E+01  2.11970548E+00 -2.98651450E-01  2.12024386E+00
  9    9    9      O    8   --   1.16146918E+02  9.24982274E+00 -1.25627254E-02  7.29833161E+00
  10   10   10     O    8   --   9.74890992E+01  9.14475549E+00  1.18944903E-01  7.12937548E+00
  11   11   11     O    8   --   9.67226284E+01  9.08725903E+00  5.90245718E-02  7.14024226E+00
  12   12   12     O    8   --   9.15158467E+01  9.26622212E+00 -2.65964234E-01  7.16650680E+00
  13   13   13     O    8   --   1.11076882E+02  9.15016847E+00 -4.17588958E-01  7.18818135E+00
  14   14   14     O    8   --   1.20543975E+02  9.17826523E+00  5.31644914E-02  7.23102079E+00
  15   15   15     O    8   --   1.23186985E+02  8.07990670E+00 -3.59492952E-02  6.02926322E+00
  16   16   16     O    8   --   1.26047704E+02  8.01952258E+00 -1.95278570E-03  6.01606953E+00
  17   17   17     O    8   --   1.28815753E+02  8.02405733E+00 -2.24950850E-02  5.99626251E+00
  18   18   18     O    8   --   1.11624919E+02  9.16405026E+00  1.54883806E-01  7.20932755E+00
  19   19   19     O    8   --   1.24927729E+02  9.20891242E+00 -2.45919776E-02  7.24316524E+00
  20   20   20     O    8   --   1.02295988E+02  9.19764386E+00 -2.09447472E-02  7.21685710E+00
  21   21   21     O    8   --   9.87227162E+01  9.20743860E+00 -2.56374507E-01  7.15704910E+00
  22   22   22     O    8   --   1.14139999E+02  9.15534645E+00 -2.52217522E-01  7.18268354E+00
  23   23   23     O    8   --   1.22082641E+02  9.26066865E+00  7.61522376E-02  7.26416010E+00
  24   24   24     O    8   --   1.28044557E+02  7.93170467E+00  1.53680922E-02  5.98579874E+00
  25   25   25     O    8   --   1.23301212E+02  8.09110743E+00 -1.72243253E-01  6.05120380E+00
  26   26   26     O    8   --   1.30717618E+02  8.01832988E+00 -1.10622997E-01  6.01837998E+00
  27   27   27     O    8   --   1.23687662E+02  9.26190576E+00  8.52423754E-01  7.28859551E+00
  28   28   28     O    8   --   9.63538750E+01  9.25554071E+00 -5.88438135E-01  7.14071284E+00
  29   29   29     O    8   --   9.69027221E+01  9.19964669E+00  3.09203818E-01  7.13112930E+00
  30   30   30     O    8   --   9.22298573E+01  9.20184316E+00  6.75984986E-02  7.18454613E+00
  31   31   31     O    8   --   1.00584160E+02  9.23818353E+00  2.04217496E-01  7.21676567E+00
  32   32   32     O    8   --   1.14820435E+02  9.20728423E+00 -5.71904603E-01  7.24805990E+00
  33   33   33     O    8   --   1.05372751E+02  8.02650600E+00  7.57435521E-02  6.02550220E+00
  34   34   34     O    8   --   1.15719401E+02  8.06204808E+00  1.23298563E-02  6.03540452E+00
  35   35   35     O    8   --   1.18935939E+02  8.05818846E+00 -8.38496751E-02  6.07376582E+00
  36   36   36     O    8   --   1.13569119E+02  9.21951914E+00  3.13576723E-01  7.27510803E+00
  37   37   37     O    8   --   1.07896044E+02  9.24490506E+00 -1.60905839E-01  7.23240646E+00
  38   38   38     O    8   --   9.96076736E+01  9.16160257E+00  9.31132889E-01  7.21394742E+00
  39   39   39     O    8   --   9.62956003E+01  9.18448568E+00  3.85383682E-01  7.24859139E+00
  40   40   40     O    8   --   1.06534018E+02  9.23341890E+00 -1.54730842E+00  7.22874072E+00
  41   41   41     O    8   --   1.29549027E+02  9.23845103E+00 -3.34688260E-01  7.25872478E+00
  42   42   42     O    8   --   1.23403681E+02  7.98492543E+00  2.81395632E-02  6.01992098E+00
  43   43   43     O    8   --   1.35104413E+02  8.00088612E+00  6.50739790E-02  6.01198364E+00
  44   44   44     O    8   --   1.42450510E+02  7.98839693E+00  8.93104279E-02  6.00996136E+00
  45   45   45     Xe   54  --   4.24012809E+02  5.14157283E+01 -1.54671059E-01  7.99165032E+00
  46   46   46     Xe   54  --   3.99546542E+02  5.77169182E+01  1.15961995E-01  7.99892123E+00
  47   47   47     Xe   54  --   4.12644044E+02  5.21931954E+01  5.44698733E-01  8.00025899E+00
  48   48   48     Xe   54  --   4.17020424E+02  5.26725064E+01 -5.26232834E-02  7.99115842E+00
  49   49   49     Pb   82  --   9.27659473E+01  7.51612621E+01  5.48036913E-03  1.38164946E+01
  50   50   50     Pb   82  --   9.45585888E+01  7.51542631E+01 -3.76460253E-02  1.38476551E+01
  51   51   51     Pb   82  --   1.04059748E+02  7.32337021E+01  9.38205810E-02  1.38939488E+01
  52   52   52     Pb   82  --   9.39642156E+01  9.01689384E+01  1.71301532E-01  1.38859955E+01
  53   53   53     Pb   82  --   9.39266733E+01  7.29712280E+01  4.58745542E-02  1.38828245E+01
  54   54   54     Pb   82  --   2.52394121E+02  8.10514340E+01  3.86881815E-01  1.47436283E+01
  55   55   55     Pb   82  --   2.42693448E+02  7.41708668E+01  6.58063695E-02  1.47402246E+01
  56   56   56     Pb   82  --   9.46683864E+01  7.60548420E+01  1.01785526E-01  1.38558876E+01
  57   57   57     Pb   82  --   2.11484739E+02  7.32436121E+01  8.70698634E-03  1.46878298E+01
  58   58   58     Pb   82  --   9.88885607E+01  7.47863562E+01  2.68412032E-02  1.38586492E+01
  59   59   59     Pb   82  --   9.40910423E+01  7.69395108E+01 -1.89661317E-01  1.38859353E+01
  60   60   60     Pb   82  --   1.98560714E+02  7.70970027E+01 -3.44065243E-02  1.46688029E+01
------------------------------------------------------------------------------------------------
  Sum                            7.58809411E+03  1.46812141E+03 -9.29972072E-12  4.64000002E+02
```

The error bar is the root of the sum of the squares of the two changes in each element's mean. It covers the settings and the choice between these two functionals, and not the choice of how to divide space.

| Element | First run (e) | Lighter settings (e) | HSE06 (e) | ± |
| --- | --- | --- | --- | --- |
| Li | +0.893 | +0.893 | +0.890 | 0.003 |
| Pb | +1.809 | +1.810 | +1.853 | 0.043 |
| Xe | +0.011 | +0.010 | +0.004 | 0.006 |
| O | -0.803 | -0.803 | -0.816 | 0.013 |

Hirshfeld's rule divides space otherwise. It shares the density at each point among the atoms in proportion to their free, neutral densities, and usually gives smaller charges. Here it was applied to the smooth valence density of the first run.

```
* Integrated atomic properties
# Integrable properties 1 to 4
# Id   cp   ncp   Name  Z   mult     Volume            Pop             Lap          electrons
  1    1    1      Li   3   --   6.43247128E+01  2.89738919E+00  2.17466225E+00  2.87027776E+00
  2    2    2      Li   3   --   9.78349279E+01  2.88939119E+00  2.19090498E+00  2.86584874E+00
  3    3    3      Li   3   --   9.75782121E+01  2.88184952E+00  2.24485888E+00  2.85846339E+00
  4    4    4      Li   3   --   1.11463051E+02  2.87739748E+00  2.13015140E+00  2.85480309E+00
  5    5    5      Li   3   --   9.13730978E+01  2.88229901E+00  2.25244746E+00  2.86284019E+00
  6    6    6      Li   3   --   6.68859299E+01  2.89726718E+00  2.28850158E+00  2.87071951E+00
  7    7    7      Li   3   --   1.04660841E+02  2.87148478E+00  2.22387923E+00  2.84923211E+00
  8    8    8      Li   3   --   7.64215371E+01  2.89805304E+00  2.13456966E+00  2.86771413E+00
  9    9    9      O    8   --   6.58836381E+01  8.42871697E+00 -2.11859140E+00  6.44406933E+00
  10   10   10     O    8   --   5.91012024E+01  8.30748396E+00 -2.21964946E+00  6.30501778E+00
  11   11   11     O    8   --   5.78584458E+01  8.29613954E+00 -2.29275772E+00  6.29337906E+00
  12   12   12     O    8   --   5.59843103E+01  8.31059443E+00 -2.33558367E+00  6.30141008E+00
  13   13   13     O    8   --   6.64094452E+01  8.38052508E+00 -2.07411269E+00  6.37472167E+00
  14   14   14     O    8   --   6.76793726E+01  8.37641844E+00 -2.16498043E+00  6.38330360E+00
  15   15   15     O    8   --   1.15407143E+02  8.00214648E+00 -1.96221837E-01  5.99166789E+00
  16   16   16     O    8   --   1.05917309E+02  7.95854656E+00 -3.76021263E-01  5.94307166E+00
  17   17   17     O    8   --   1.15563867E+02  7.97867325E+00 -2.57707086E-01  5.96378539E+00
  18   18   18     O    8   --   6.56024622E+01  8.41932471E+00 -2.07856001E+00  6.38912238E+00
  19   19   19     O    8   --   6.68731390E+01  8.38528647E+00 -2.19199957E+00  6.37992373E+00
  20   20   20     O    8   --   5.99909876E+01  8.33394080E+00 -2.28781096E+00  6.33703245E+00
  21   21   21     O    8   --   5.83861323E+01  8.31492694E+00 -2.32986722E+00  6.29756989E+00
  22   22   22     O    8   --   6.71206227E+01  8.36919309E+00 -2.05874703E+00  6.37904193E+00
  23   23   23     O    8   --   6.81423588E+01  8.39419677E+00 -2.15683380E+00  6.40832844E+00
  24   24   24     O    8   --   1.20182165E+02  7.94284326E+00 -1.98677801E-01  5.95437642E+00
  25   25   25     O    8   --   1.03680355E+02  7.97257098E+00 -4.72607830E-01  5.94156821E+00
  26   26   26     O    8   --   1.24374694E+02  7.98708778E+00 -1.02456300E-01  5.99850993E+00
  27   27   27     O    8   --   6.85419242E+01  8.41184407E+00 -2.13484741E+00  6.43236535E+00
  28   28   28     O    8   --   5.88566213E+01  8.30924025E+00 -2.22095872E+00  6.31599779E+00
  29   29   29     O    8   --   5.81420661E+01  8.33784953E+00 -2.28419059E+00  6.29070329E+00
  30   30   30     O    8   --   5.67671835E+01  8.30945444E+00 -2.33209712E+00  6.31576077E+00
  31   31   31     O    8   --   5.97621582E+01  8.32991733E+00 -2.30614528E+00  6.33688841E+00
  32   32   32     O    8   --   6.60750736E+01  8.37815163E+00 -2.17418600E+00  6.39470294E+00
  33   33   33     O    8   --   9.72602212E+01  8.00222950E+00 -3.14182524E-01  5.96852472E+00
  34   34   34     O    8   --   9.95595225E+01  7.95098026E+00 -4.04679110E-01  5.95950908E+00
  35   35   35     O    8   --   1.00607793E+02  7.99473757E+00 -5.00497566E-01  5.97146476E+00
  36   36   36     O    8   --   6.60762834E+01  8.40700948E+00 -2.13767847E+00  6.42232521E+00
  37   37   37     O    8   --   6.05565028E+01  8.34346138E+00 -2.32503459E+00  6.34358212E+00
  38   38   38     O    8   --   5.95440726E+01  8.37147278E+00 -2.24805450E+00  6.34843983E+00
  39   39   39     O    8   --   5.66873028E+01  8.30904122E+00 -2.45414241E+00  6.32697233E+00
  40   40   40     O    8   --   6.08705799E+01  8.38664142E+00 -2.25303782E+00  6.35760726E+00
  41   41   41     O    8   --   7.04893068E+01  8.40483942E+00 -2.14620777E+00  6.40658438E+00
  42   42   42     O    8   --   1.19703472E+02  8.05797964E+00 -1.09530649E-01  5.99991090E+00
  43   43   43     O    8   --   1.32544032E+02  7.98873773E+00 -5.84173420E-02  6.00603048E+00
  44   44   44     O    8   --   1.41095188E+02  8.06348030E+00 -5.44455660E-02  6.00689946E+00
  45   45   45     Xe   54  --   4.04748500E+02  5.67116892E+01 -3.79368210E-02  7.94222082E+00
  46   46   46     Xe   54  --   3.54124519E+02  5.21589880E+01 -3.46498715E-01  7.84963189E+00
  47   47   47     Xe   54  --   3.64750018E+02  5.20336725E+01 -3.89050647E-01  7.83403240E+00
  48   48   48     Xe   54  --   4.00356705E+02  5.22090514E+01 -7.72375059E-03  7.95152357E+00
  49   49   49     Pb   82  --   1.58151802E+02  8.44428662E+01  3.95993949E+00  1.53555581E+01
  50   50   50     Pb   82  --   1.62184639E+02  8.09941424E+01  3.84568485E+00  1.53717383E+01
  51   51   51     Pb   82  --   1.75775517E+02  7.76676739E+01  3.76192754E+00  1.53493096E+01
  52   52   52     Pb   82  --   1.57350330E+02  7.74214536E+01  3.72226860E+00  1.53854920E+01
  53   53   53     Pb   82  --   1.57909926E+02  7.99638496E+01  3.66466082E+00  1.53770856E+01
  54   54   54     Pb   82  --   3.24804896E+02  7.79221588E+01  2.12771675E+00  1.55923359E+01
  55   55   55     Pb   82  --   3.20072504E+02  7.69651113E+01  2.10066351E+00  1.55839032E+01
  56   56   56     Pb   82  --   1.61197361E+02  8.17276285E+01  3.82494679E+00  1.53717329E+01
  57   57   57     Pb   82  --   2.70285253E+02  8.12828914E+01  2.52078225E+00  1.55709422E+01
  58   58   58     Pb   82  --   1.68182923E+02  7.97234410E+01  3.78548273E+00  1.53338627E+01
  59   59   59     Pb   82  --   1.59198507E+02  8.38397386E+01  3.67834819E+00  1.53868363E+01
  60   60   60     Pb   82  --   2.61161443E+02  7.81812053E+01  2.52033246E+00  1.55537268E+01
------------------------------------------------------------------------------------------------
  Sum                            7.58809411E+03  1.49285638E+03  1.85247373E-11  4.64000000E+02
```

critic2 took 34.8 s, reading the grids included, with 16 threads (Intel(R) Xeon(R) Processor).

| Element | Valence | Mean N | Hirshfeld charge (e) | Bader charge (e) |
| --- | --- | --- | --- | --- |
| Li | 3 | 2.862 | +0.138 | +0.893 |
| Pb | 16 | 15.436 | +0.564 | +1.809 |
| Xe | 8 | 7.894 | +0.106 | +0.011 |
| O | 6 | 6.230 | -0.230 | -0.803 |

The nominal charges are oxidation states that were assumed with the composition, and not calculated, so they need not be this structure's. Against them the mean Bader charges are Li +0.89 for +1 (89%), Pb +1.81 for +4 (45%), Xe +0.01 for +4 (0%) and O -0.80 for -2 (40%).

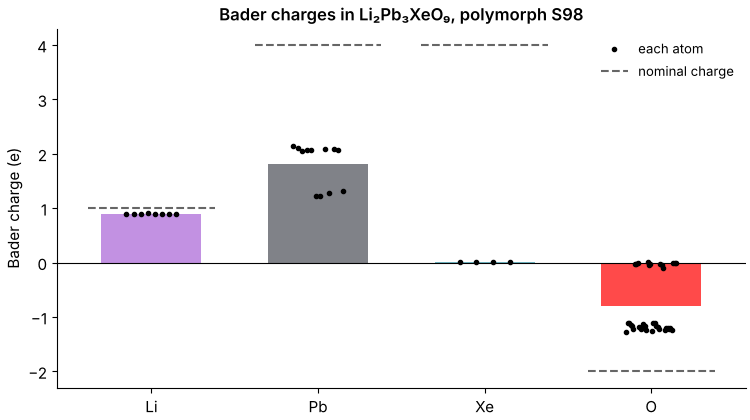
The Bader charge of each atom (dots) and each element's mean (bars), with the assumed nominal charges (dashed).

Neighbours are pairs with no third atom in the sphere that they span, and within 1.2 times either atom's nearest distance, with each distance scaled by the two covalent radii. A contact with under a fifth of the density of the densest one between the same elements is left out, as is one whose line dips twice. Along each pair's straight line the density of all electrons was interpolated, and its least value found. That lies close to the bond critical point of an unbent bond. It is low where closed shells touch, and higher where electrons are shared. Its place divides the distance into two radii.

| Pair | Distance (Å) | In the cell | Least density (e/Å³) | First radius (Å) | Second radius (Å) |
| --- | --- | --- | --- | --- | --- |
| O34–O35 | 1.210 | 1 | 3.716 | 0.60 | 0.60 |
| O16–O17 | 1.211 | 1 | 3.709 | 0.61 | 0.61 |
| O18–O36 | 1.211 | 1 | 3.712 | 0.61 | 0.61 |
| O7–O8 | 1.212 | 1 | 3.695 | 0.61 | 0.61 |
| O25–O26 | 1.212 | 1 | 3.690 | 0.61 | 0.61 |
| O27–O9 | 1.218 | 1 | 3.634 | 0.61 | 0.61 |
| Pb3–O2 | 2.081 | 1 | 0.757 | 1.12 | 0.96 |
| Pb3–O20 | 2.092 | 1 | 0.739 | 1.13 | 0.96 |
| Pb1–O10 | 2.103 | 1 | 0.727 | 1.14 | 0.97 |
| Pb1–O4 | 2.108 | 1 | 0.710 | 1.12 | 0.99 |
| Pb5–O12 | 2.111 | 1 | 0.718 | 1.12 | 0.99 |
| Pb11–O30 | 2.111 | 1 | 0.716 | 1.12 | 0.99 |
| Pb11–O5 | 2.113 | 1 | 0.712 | 1.12 | 0.99 |
| Pb5–O5 | 2.114 | 1 | 0.711 | 1.12 | 0.99 |
| Pb2–O6 | 2.115 | 1 | 0.717 | 1.12 | 0.99 |
| Pb8–O14 | 2.122 | 1 | 0.701 | 1.12 | 1.00 |
| Pb11–O33 | 2.127 | 1 | 0.701 | 1.13 | 1.00 |
| Pb10–O13 | 2.130 | 1 | 0.676 | 1.13 | 1.00 |
| Pb2–O3 | 2.131 | 1 | 0.671 | 1.13 | 1.00 |
| Pb8–O24 | 2.132 | 1 | 0.690 | 1.13 | 1.00 |
| Pb2–O14 | 2.133 | 1 | 0.684 | 1.13 | 1.00 |
| Pb12–O10 | 2.137 | 1 | 0.658 | 1.13 | 1.00 |
| Pb5–O15 | 2.139 | 1 | 0.682 | 1.13 | 1.01 |
| Pb3–O22 | 2.140 | 1 | 0.660 | 1.13 | 1.01 |
| Pb8–O21 | 2.155 | 1 | 0.635 | 1.14 | 1.01 |
| Pb1–O30 | 2.157 | 1 | 0.639 | 1.14 | 1.01 |
| Pb4–O3 | 2.157 | 1 | 0.638 | 1.14 | 1.01 |
| Pb9–O2 | 2.161 | 1 | 0.618 | 1.15 | 1.02 |
| Pb4–O31 | 2.164 | 1 | 0.627 | 1.15 | 1.02 |
| Pb4–O21 | 2.167 | 1 | 0.626 | 1.15 | 1.02 |
| Pb1–O12 | 2.173 | 1 | 0.616 | 1.15 | 1.02 |
| Pb6–O24 | 2.176 | 1 | 0.619 | 1.15 | 1.02 |
| Pb4–O11 | 2.177 | 1 | 0.627 | 1.15 | 1.02 |
| Pb6–O6 | 2.184 | 1 | 0.609 | 1.16 | 1.03 |
| Pb9–O20 | 2.188 | 1 | 0.578 | 1.16 | 1.03 |
| Pb12–O28 | 2.196 | 1 | 0.582 | 1.16 | 1.03 |
| Pb8–O4 | 2.198 | 1 | 0.579 | 1.16 | 1.03 |
| Pb9–O1 | 2.198 | 1 | 0.570 | 1.16 | 1.03 |
| Pb10–O1 | 2.204 | 1 | 0.584 | 1.17 | 1.04 |
| Pb2–O4 | 2.205 | 1 | 0.566 | 1.17 | 1.04 |
| Pb4–O29 | 2.214 | 1 | 0.570 | 1.17 | 1.04 |
| Pb8–O32 | 2.221 | 1 | 0.564 | 1.18 | 1.04 |
| Pb7–O15 | 2.222 | 1 | 0.561 | 1.18 | 1.04 |
| Pb11–O13 | 2.222 | 1 | 0.546 | 1.18 | 1.04 |
| Pb10–O21 | 2.224 | 1 | 0.549 | 1.18 | 1.05 |
| Pb10–O11 | 2.225 | 1 | 0.566 | 1.18 | 1.05 |
| Pb2–O32 | 2.231 | 1 | 0.551 | 1.18 | 1.05 |
| Pb11–O23 | 2.233 | 1 | 0.551 | 1.18 | 1.05 |
| Pb10–O3 | 2.235 | 1 | 0.532 | 1.18 | 1.05 |
| Pb7–O23 | 2.236 | 1 | 0.538 | 1.19 | 1.05 |
| Pb5–O13 | 2.237 | 1 | 0.532 | 1.19 | 1.05 |
| Pb5–O23 | 2.244 | 1 | 0.537 | 1.19 | 1.05 |
| Pb7–O33 | 2.248 | 1 | 0.529 | 1.19 | 1.06 |
| Pb3–O28 | 2.253 | 1 | 0.519 | 1.19 | 1.06 |
| Pb3–O19 | 2.254 | 1 | 0.523 | 1.19 | 1.06 |
| Pb1–O20 | 2.265 | 1 | 0.495 | 1.20 | 1.06 |
| Pb4–O19 | 2.271 | 1 | 0.513 | 1.20 | 1.07 |
| Pb2–O22 | 2.281 | 1 | 0.487 | 1.21 | 1.07 |
| Pb10–O29 | 2.284 | 1 | 0.491 | 1.21 | 1.07 |
| Pb8–O22 | 2.286 | 1 | 0.483 | 1.21 | 1.07 |
| Pb1–O2 | 2.289 | 1 | 0.464 | 1.21 | 1.08 |
| Pb5–O31 | 2.295 | 1 | 0.473 | 1.22 | 1.08 |
| Pb6–O32 | 2.305 | 1 | 0.457 | 1.22 | 1.08 |
| Pb12–O29 | 2.305 | 1 | 0.446 | 1.22 | 1.08 |
| Pb11–O31 | 2.323 | 1 | 0.440 | 1.23 | 1.09 |
| Li8–O32 | 1.822 | 1 | 0.281 | 0.69 | 1.13 |
| Li1–O30 | 1.851 | 1 | 0.263 | 0.70 | 1.15 |
| Li4–O14 | 1.855 | 1 | 0.250 | 0.70 | 1.15 |
| Li2–O5 | 1.865 | 1 | 0.244 | 0.71 | 1.16 |
| Li5–O10 | 1.878 | 1 | 0.239 | 0.71 | 1.16 |
| Li7–O1 | 1.885 | 1 | 0.246 | 0.70 | 1.19 |
| Li3–O1 | 1.888 | 1 | 0.245 | 0.70 | 1.19 |
| Li1–O28 | 1.904 | 1 | 0.235 | 0.70 | 1.20 |
| Li1–O12 | 1.906 | 1 | 0.219 | 0.72 | 1.18 |
| Li3–O19 | 1.936 | 1 | 0.218 | 0.72 | 1.22 |
| Li6–O23 | 1.936 | 1 | 0.203 | 0.74 | 1.20 |
| Li7–O11 | 1.946 | 1 | 0.214 | 0.72 | 1.23 |
| Li8–O15 | 1.952 | 1 | 0.209 | 0.72 | 1.23 |
| Li8–O33 | 1.958 | 1 | 0.206 | 0.72 | 1.23 |
| Li7–O19 | 1.968 | 1 | 0.199 | 0.73 | 1.24 |
| Li5–O11 | 1.970 | 1 | 0.186 | 0.75 | 1.22 |
| Li3–O29 | 1.986 | 1 | 0.190 | 0.73 | 1.25 |
| Li4–O15 | 1.997 | 1 | 0.175 | 0.74 | 1.26 |
| Li2–O24 | 2.000 | 1 | 0.172 | 0.74 | 1.26 |
| Li2–O6 | 2.002 | 1 | 0.171 | 0.74 | 1.26 |
| Li5–O28 | 2.017 | 1 | 0.172 | 0.75 | 1.27 |
| Li4–O33 | 2.025 | 1 | 0.162 | 0.75 | 1.28 |
| Li6–O24 | 2.031 | 1 | 0.168 | 0.75 | 1.28 |
| Li6–O22 | 2.061 | 1 | 0.149 | 0.76 | 1.30 |
| Li8–O31 | 2.116 | 1 | 0.135 | 0.78 | 1.33 |
| Li2–O4 | 2.159 | 1 | 0.117 | 0.80 | 1.36 |
| Li6–O6 | 2.183 | 1 | 0.114 | 0.81 | 1.38 |
| Li1–O31 | 2.203 | 1 | 0.109 | 0.82 | 1.39 |
| Li3–O27 | 2.209 | 1 | 0.078 | 0.84 | 1.37 |
| Li7–O17 | 2.211 | 1 | 0.075 | 0.84 | 1.37 |
| Li5–O12 | 2.265 | 1 | 0.093 | 0.84 | 1.43 |
| Li6–O30 | 2.292 | 1 | 0.083 | 0.85 | 1.44 |
| Li8–Pb7 | 2.802 | 1 | 0.098 | 0.90 | 1.91 |
| Li7–Pb4 | 2.809 | 1 | 0.097 | 0.90 | 1.91 |
| Li3–Pb4 | 2.823 | 1 | 0.093 | 0.90 | 1.92 |
| Li7–Pb10 | 2.877 | 1 | 0.103 | 0.89 | 1.99 |
| Li1–Li5 | 2.414 | 1 | 0.064 | 1.40 | 1.01 |
| Xe1–O7 | 3.570 | 1 | 0.034 | 2.03 | 1.54 |
| Xe4–O26 | 3.607 | 1 | 0.035 | 2.06 | 1.55 |
| Xe4–O25 | 3.618 | 1 | 0.034 | 2.06 | 1.56 |
| Xe2–Xe4 | 4.124 | 1 | 0.037 | 2.06 | 2.06 |
| Xe1–Xe3 | 4.136 | 1 | 0.036 | 2.07 | 2.07 |
| Xe2–Xe4 | 4.225 | 1 | 0.031 | 2.11 | 2.11 |
| Xe1–Xe3 | 4.243 | 1 | 0.030 | 2.12 | 2.12 |
| Pb7–Xe2 | 4.054 | 1 | 0.038 | 1.99 | 2.07 |
| Pb6–Xe3 | 4.082 | 1 | 0.037 | 2.00 | 2.08 |
| Pb7–Xe1 | 4.178 | 1 | 0.034 | 2.09 | 2.09 |
| Pb7–Xe2 | 4.334 | 1 | 0.023 | 2.12 | 2.21 |
| Pb6–Xe2 | 4.446 | 1 | 0.019 | 2.18 | 2.27 |
| Pb6–Xe4 | 4.515 | 1 | 0.020 | 2.26 | 2.26 |
| Pb7–Xe4 | 4.581 | 1 | 0.018 | 2.29 | 2.29 |
| Li4–Xe3 | 3.199 | 1 | 0.027 | 1.02 | 2.18 |
| Li2–Xe2 | 3.476 | 1 | 0.021 | 1.18 | 2.29 |

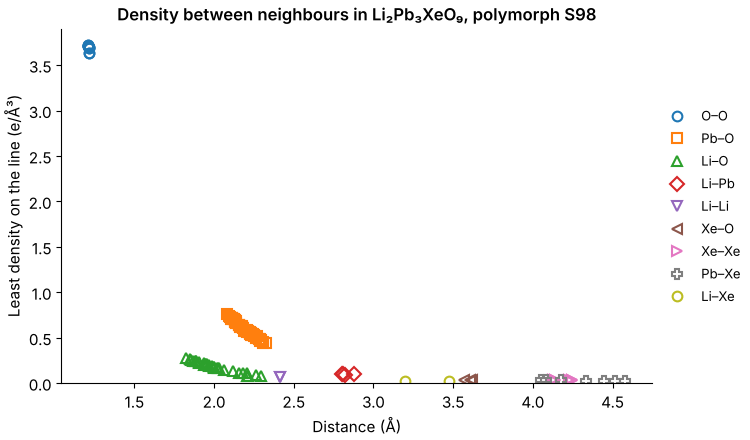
The least electron density on the straight line between each pair of neighbours, against their distance.

This is the density in e/Å³ along the densest contact of each pair of elements, against the share of the way from the first atom to the second.

| Share | O–O, 1.21 Å | Pb–O, 2.08 Å | Li–O, 1.82 Å | Li–Pb, 2.88 Å | Li–Li, 2.41 Å | Xe–O, 3.61 Å | Xe–Xe, 4.12 Å | Pb–Xe, 4.05 Å | Li–Xe, 3.20 Å |
| --- | --- | --- | --- | --- | --- | --- | --- | --- | --- |
| 0.15 | 15.1 | 63.4 | 4.96 | 1.05 | 2.06 | 7.97 | 4.15 | 7.03 | 0.666 |
| 0.20 | 7.19 | 23.5 | 2.02 | 0.309 | 0.672 | 2.13 | 1.35 | 2.02 | 0.157 |
| 0.25 | 5.59 | 12.5 | 0.885 | 0.135 | 0.247 | 1.04 | 0.698 | 0.715 | 0.0481 |
| 0.30 | 4.91 | 6.38 | 0.446 | 0.104 | 0.117 | 0.597 | 0.359 | 0.302 | 0.0278 |
| 0.35 | 4.4 | 3.23 | 0.298 | 0.107 | 0.081 | 0.329 | 0.177 | 0.14 | 0.0287 |
| 0.40 | 4.02 | 1.73 | 0.289 | 0.118 | 0.0713 | 0.177 | 0.0875 | 0.0715 | 0.0399 |
| 0.45 | 3.79 | 1.06 | 0.363 | 0.137 | 0.0682 | 0.0939 | 0.0478 | 0.0433 | 0.0631 |
| 0.50 | 3.72 | 0.803 | 0.506 | 0.168 | 0.0662 | 0.0524 | 0.0366 | 0.0386 | 0.106 |
| 0.55 | 3.79 | 0.764 | 0.743 | 0.228 | 0.0643 | 0.036 | 0.0471 | 0.0541 | 0.183 |
| 0.60 | 4.02 | 0.888 | 1.12 | 0.355 | 0.0641 | 0.0389 | 0.0861 | 0.0987 | 0.315 |
| 0.65 | 4.39 | 1.2 | 1.7 | 0.645 | 0.0718 | 0.0678 | 0.175 | 0.196 | 0.533 |
| 0.70 | 4.9 | 1.76 | 2.58 | 1.38 | 0.107 | 0.153 | 0.357 | 0.388 | 0.875 |
| 0.75 | 5.58 | 2.67 | 3.86 | 3.38 | 0.238 | 0.37 | 0.699 | 0.742 | 1.49 |
| 0.80 | 7.18 | 4 | 5.54 | 8.72 | 0.663 | 0.946 | 1.35 | 1.43 | 3.55 |
| 0.85 | 15.2 | 5.71 | 7.69 | 21.1 | 2.05 | 2.36 | 4.16 | 4.52 | 13.8 |

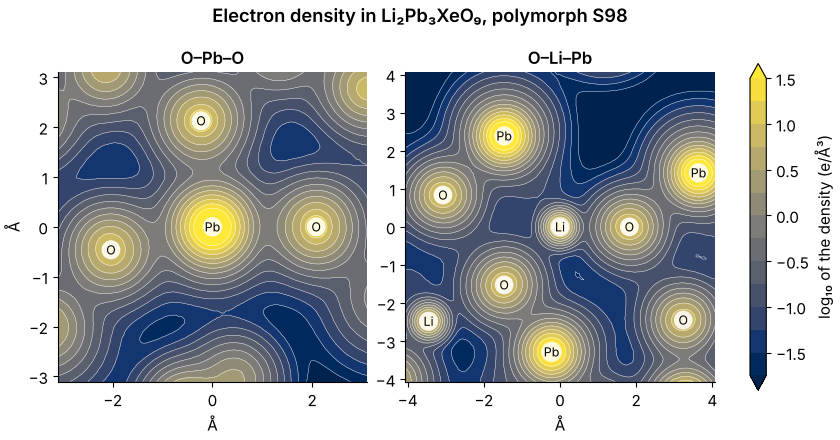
The density of all electrons in planes through O–Pb–O and O–Li–Pb, with contours a quarter of a decade apart. Atoms within 0.35 Å of a plane are labelled.

The electron localisation function, ELF, is near 1 where electrons pair, 0.5 in a uniform gas, and near 0 between closed shells. It was found from the smooth valence orbitals, as the mean of the two spins', on a grid of 42×60×100 points, so it is only qualitative near a nucleus, and means nothing inside the cores. These are its values along the same lines.

| Share | O–O | Pb–O | Li–O | Li–Pb | Li–Li | Xe–O | Xe–Xe | Pb–Xe | Li–Xe |
| --- | --- | --- | --- | --- | --- | --- | --- | --- | --- |
| 0.25 | 0.47 | 0.21 | 0.57 | 0.02 | 0.15 | 0.90 | 0.89 | 0.52 | 0.00 |
| 0.30 | 0.59 | 0.14 | 0.10 | 0.02 | 0.00 | 0.89 | 0.85 | 0.50 | 0.01 |
| 0.35 | 0.69 | 0.21 | 0.00 | 0.04 | 0.02 | 0.85 | 0.75 | 0.47 | 0.01 |
| 0.40 | 0.76 | 0.31 | 0.10 | 0.06 | 0.03 | 0.77 | 0.43 | 0.25 | 0.09 |
| 0.45 | 0.80 | 0.34 | 0.35 | 0.08 | 0.04 | 0.52 | 0.08 | 0.05 | 0.33 |
| 0.50 | 0.82 | 0.33 | 0.62 | 0.10 | 0.05 | 0.12 | 0.02 | 0.03 | 0.61 |
| 0.55 | 0.80 | 0.37 | 0.80 | 0.14 | 0.04 | 0.02 | 0.07 | 0.13 | 0.78 |
| 0.60 | 0.76 | 0.51 | 0.88 | 0.22 | 0.02 | 0.02 | 0.41 | 0.52 | 0.85 |
| 0.65 | 0.68 | 0.69 | 0.89 | 0.31 | 0.01 | 0.09 | 0.75 | 0.78 | 0.89 |
| 0.70 | 0.59 | 0.78 | 0.88 | 0.30 | 0.00 | 0.38 | 0.85 | 0.86 | 0.90 |
| 0.75 | 0.47 | 0.78 | 0.86 | 0.19 | 0.17 | 0.63 | 0.90 | 0.90 | 0.89 |

| Pair | Mean ELF where the density is least |
| --- | --- |
| O–O | 0.82 |
| Pb–O | 0.27 |
| Li–O | 0.02 |
| Li–Pb | 0.03 |
| Li–Li | 0.03 |
| Xe–O | 0.01 |
| Xe–Xe | 0.02 |
| Pb–Xe | 0.02 |
| Li–Xe | 0.01 |

Its maxima above 0.6 that lie over 0.45 Å from every nucleus mark bonding pairs, lone pairs, or the closed outer shell of an anion or a cation. One this close to a heavy atom can lie inside its core. In a void with almost no density the function is unreliable. Those over 0.5 Å beyond the nearest atom's covalent radius aren't listed. This is the highest beside each site.

| Nearest site | ELF | Fractional position | Distance (Å) | Next nearest | Its distance (Å) |
| --- | --- | --- | --- | --- | --- |
| Xe2 | 0.91 | 0.381 0.350 0.370 | 0.92 | Li2 | 2.60 |
| Xe3 | 0.90 | 0.405 0.883 0.380 | 0.95 | Li4 | 2.25 |
| Xe1 | 0.90 | 0.786 0.750 0.180 | 0.96 | O7 | 3.04 |
| Xe4 | 0.90 | 0.929 0.333 0.160 | 0.95 | O25 | 2.89 |
| O9 | 0.90 | 0.286 0.817 0.060 | 0.61 | O27 | 1.66 |
| O27 | 0.90 | 0.119 0.917 0.970 | 0.62 | O9 | 1.62 |
| O16 | 0.90 | 0.714 0.033 0.070 | 0.60 | O17 | 1.65 |
| O18 | 0.90 | 0.262 0.467 0.100 | 0.59 | O36 | 1.62 |
| O17 | 0.90 | 0.690 0.900 0.970 | 0.58 | O16 | 1.59 |
| O8 | 0.90 | 0.571 0.583 0.980 | 0.60 | O7 | 1.61 |
| O26 | 0.90 | 0.881 0.200 0.990 | 0.58 | O25 | 1.62 |
| O36 | 0.90 | 0.405 0.650 0.140 | 0.60 | O18 | 1.61 |
| O25 | 0.90 | 0.048 0.367 0.020 | 0.62 | O26 | 1.64 |
| O35 | 0.90 | 0.381 0.067 0.170 | 0.61 | O34 | 1.64 |
| O7 | 0.90 | 0.810 0.533 0.050 | 0.58 | O8 | 1.63 |
| O34 | 0.90 | 0.262 0.233 0.120 | 0.55 | O35 | 1.58 |
| O32 | 0.89 | 0.905 0.917 0.520 | 0.60 | Li8 | 1.26 |
| O21 | 0.89 | 0.167 0.983 0.720 | 0.63 | Pb4 | 2.26 |
| O2 | 0.89 | 0.595 0.183 0.780 | 0.58 | Pb3 | 2.20 |
| O22 | 0.89 | 0.905 0.217 0.640 | 0.57 | Li6 | 1.50 |
| O20 | 0.89 | 0.238 0.183 0.780 | 0.62 | Pb3 | 2.26 |
| O23 | 0.89 | 0.881 0.417 0.520 | 0.58 | Li6 | 1.45 |
| O30 | 0.88 | 0.095 0.467 0.690 | 0.62 | Li1 | 1.32 |
| O4 | 0.88 | 0.405 0.233 0.600 | 0.67 | Li2 | 1.50 |
| O14 | 0.88 | 0.405 0.900 0.540 | 0.63 | Li4 | 1.33 |
| O13 | 0.88 | 0.405 0.733 0.620 | 0.60 | Li4 | 2.16 |
| O3 | 0.88 | 0.643 0.983 0.710 | 0.61 | Pb2 | 2.21 |
| O19 | 0.88 | 0.000 0.017 0.850 | 0.63 | Li3 | 1.38 |
| O5 | 0.88 | 0.405 0.483 0.490 | 0.61 | Li2 | 2.10 |
| O11 | 0.88 | 0.690 0.683 0.800 | 0.68 | Li5 | 1.31 |
| O29 | 0.88 | 0.143 0.800 0.840 | 0.64 | Li3 | 1.40 |
| O33 | 0.88 | 0.190 0.717 0.470 | 0.59 | Li4 | 1.55 |
| O15 | 0.88 | 0.571 0.717 0.480 | 0.65 | Li4 | 1.42 |
| O6 | 0.88 | 0.595 0.233 0.500 | 0.58 | Li2 | 1.45 |
| O12 | 0.88 | 0.690 0.500 0.710 | 0.60 | Li1 | 1.61 |
| O28 | 0.88 | 0.833 0.467 0.830 | 0.64 | Li5 | 1.45 |
| O24 | 0.88 | 0.214 0.233 0.500 | 0.68 | Li2 | 1.35 |
| O1 | 0.88 | 0.500 0.950 0.870 | 0.60 | Li7 | 1.31 |
| O10 | 0.88 | 0.476 0.550 0.820 | 0.66 | Li5 | 1.34 |
| O31 | 0.87 | 0.905 0.733 0.620 | 0.65 | Li8 | 1.51 |
| Pb6 | 0.73 | 0.929 0.083 0.330 | 1.64 | O24 | 3.35 |
| Pb9 | 0.73 | 0.500 0.267 0.990 | 1.79 | O34 | 2.65 |
| Pb7 | 0.71 | 0.786 0.567 0.320 | 1.62 | O15 | 3.24 |
| Pb12 | 0.66 | 0.071 0.617 0.970 | 1.57 | O7 | 2.28 |

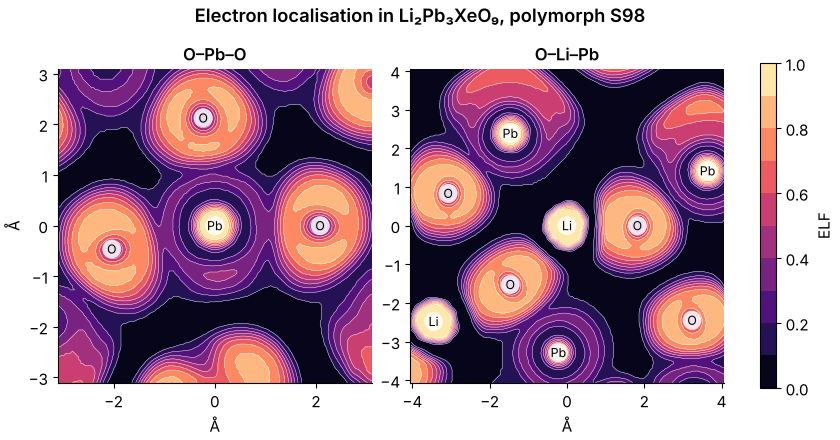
The electron localisation function of the valence electrons in planes through O–Pb–O and O–Li–Pb. Atoms within 0.35 Å of a plane are labelled, and values inside their cores mean nothing. Any specks or ragged edges where the density is low are numerical noise.

VASP averages an electron's electrostatic energy in the smooth density over a small sphere round each nucleus. Between atoms of one element, a lower energy tends to bind the core electrons more tightly. It isn't a core level, which also feels exchange and correlation, and the true shape of the atom's own shells inside its sphere. So calculated core levels can split by more or less. These are VASP's values in eV, with the atoms in order of atomic number.

```
 average (electrostatic) potential at core
       1 -42.1587       2 -41.8952       3 -43.0284       4 -42.3767       5 -42.3172
       6 -42.2451       7 -43.0049       8 -42.0511       9-122.0857      10-122.6304
      11-122.7449      12-122.5841      13-121.8219      14-121.6959      15-127.2904
      16-127.2780      17-127.6160      18-121.9962      19-122.3132      20-122.1431
      21-122.5736      22-121.8341      23-121.8345      24-127.9475      25-127.9550
      26-127.3310      27-122.1564      28-122.6669      29-122.8049      30-122.5922
      31-122.2953      32-121.6658      33-127.5300      34-127.5119      35-127.5622
      36-121.8676      37-122.6593      38-122.1421      39-122.5393      40-122.4205
      41-121.8930      42-127.4255      43-127.4143      44-127.3133      45 -61.2179
      46 -60.9065      47 -60.9556      48 -61.2002      49 -59.3904      50 -59.3656
      51 -59.7709      52 -59.6839      53 -59.3145      54 -59.2693      55 -59.4816
      56 -59.4016      57 -59.5966      58 -59.7622      59 -59.3391      60 -59.4025
```

| Site | Energy at the core (eV) | Below the element's mean (eV) | Madelung potential of the Bader charges (V) | Of the nominal charges (V) |
| --- | --- | --- | --- | --- |
| Li1 | -42.159 | -0.23 | -13.41 | -20.00 |
| Li2 | -41.895 | -0.49 | -14.35 | +14.40 |
| Li3 | -43.028 | +0.64 | -10.96 | -52.61 |
| Li4 | -42.377 | -0.01 | -13.42 | +18.50 |
| Li5 | -42.317 | -0.07 | -12.95 | -41.70 |
| Li6 | -42.245 | -0.14 | -14.32 | +5.88 |
| Li7 | -43.005 | +0.62 | -10.95 | -53.85 |
| Li8 | -42.051 | -0.33 | -13.50 | +13.16 |
| Pb1 | -59.390 | -0.09 | -23.57 | -43.53 |
| Pb2 | -59.366 | -0.12 | -22.89 | -18.61 |
| Pb3 | -59.771 | +0.29 | -21.88 | -56.23 |
| Pb4 | -59.684 | +0.20 | -21.20 | -45.54 |
| Pb5 | -59.315 | -0.17 | -22.17 | -17.22 |
| Pb6 | -59.269 | -0.21 | -12.05 | +10.24 |
| Pb7 | -59.482 | 0.00 | -11.52 | +11.51 |
| Pb8 | -59.402 | -0.08 | -22.72 | -18.81 |
| Pb9 | -59.597 | +0.12 | -11.97 | -68.97 |
| Pb10 | -59.762 | +0.28 | -21.81 | -47.53 |
| Pb11 | -59.339 | -0.14 | -22.10 | -15.59 |
| Pb12 | -59.403 | -0.08 | -12.33 | -69.29 |
| Xe1 | -61.218 | +0.15 | +1.20 | -20.80 |
| Xe2 | -60.907 | -0.16 | +0.03 | +10.47 |
| Xe3 | -60.956 | -0.11 | +0.10 | +10.77 |
| Xe4 | -61.200 | +0.13 | +1.33 | -23.75 |
| O1 | -122.086 | -1.92 | +14.06 | -9.08 |
| O2 | -122.630 | -1.37 | +10.69 | +6.08 |
| O3 | -122.745 | -1.26 | +12.00 | +28.16 |
| O4 | -122.584 | -1.42 | +11.78 | +36.81 |
| O5 | -121.822 | -2.18 | +11.71 | +54.08 |
| O6 | -121.696 | -2.31 | +11.16 | +56.21 |
| O7 | -127.290 | +3.29 | +1.19 | -43.15 |
| O8 | -127.278 | +3.27 | +0.62 | -46.89 |
| O9 | -127.616 | +3.61 | +1.03 | -46.66 |
| O10 | -121.996 | -2.01 | +11.99 | -0.63 |
| O11 | -122.313 | -1.69 | +13.69 | -0.05 |
| O12 | -122.143 | -1.86 | +12.35 | +25.05 |
| O13 | -122.574 | -1.43 | +12.16 | +36.07 |
| O14 | -121.834 | -2.17 | +11.63 | +51.83 |
| O15 | -121.835 | -2.17 | +12.41 | +58.92 |
| O16 | -127.948 | +3.94 | +1.08 | -42.08 |
| O17 | -127.955 | +3.95 | +2.01 | -48.03 |
| O18 | -127.331 | +3.33 | +1.58 | -30.76 |
| O19 | -122.156 | -1.85 | +14.09 | -6.66 |
| O20 | -122.667 | -1.34 | +11.02 | +6.15 |
| O21 | -122.805 | -1.20 | +11.83 | +27.12 |
| O22 | -122.592 | -1.41 | +11.86 | +32.17 |
| O23 | -122.295 | -1.71 | +11.74 | +56.87 |
| O24 | -121.666 | -2.34 | +11.51 | +56.53 |
| O25 | -127.530 | +3.53 | +1.44 | -43.68 |
| O26 | -127.512 | +3.51 | +1.23 | -43.62 |
| O27 | -127.562 | +3.56 | +2.31 | -48.90 |
| O28 | -121.868 | -2.14 | +12.62 | -2.93 |
| O29 | -122.659 | -1.34 | +13.19 | +2.65 |
| O30 | -122.142 | -1.86 | +12.34 | +30.14 |
| O31 | -122.539 | -1.46 | +13.50 | +35.95 |
| O32 | -122.421 | -1.58 | +12.48 | +56.42 |
| O33 | -121.893 | -2.11 | +12.41 | +59.63 |
| O34 | -127.425 | +3.42 | +1.52 | -27.28 |
| O35 | -127.414 | +3.41 | +1.19 | -15.18 |
| O36 | -127.313 | +3.31 | +1.23 | -19.25 |

The Madelung potentials are Ewald sums over point charges at the other nuclei. A higher one binds electrons more tightly, but it leaves out the atom's own charge and the shapes of its neighbours, so it need not follow small shifts. Their energy, E = ½ Σ qV, is -7.30 eV per atom with the Bader charges and -18.43 with the nominal ones.

## Optical properties of Li2Pb3XeO9 in polymorph S98

It is one ordered structure, in space group P1.

#### Set-up

The cell has 60 atoms, and these vectors in Å, which fix the axes x, y and z and all fractional coordinates: a₁ = (6.8258, -0.0011, -0.0236); a₂ = (-0.0441, 9.8968, -0.0124); a₃ = (-0.5322, -1.2374, 16.6485). The ground state is that of r²SCAN+rVV10 in VASP, at 600 eV on a 4×3×2 mesh, with 464 valence electrons. No Hubbard U is added. The spins are in the lowest collinear order that was found for a cell of 60 atoms, with opposed sublattices.

```
       N       E                     dE             d eps       ncg     rms          rms(c)
DAV:   1     0.931028182822E+04    0.93103E+04   -0.22623E+05 22275   0.233E+03
DAV:   2     0.183115327755E+04   -0.74791E+04   -0.69233E+04 19605   0.989E+02
DAV:   3    -0.596850415672E+03   -0.24280E+04   -0.22415E+04 21585   0.564E+02
DAV:   4    -0.121475465142E+04   -0.61790E+03   -0.59982E+03 30930   0.341E+02
DAV:   5    -0.125226826739E+04   -0.37514E+02   -0.36338E+02 30720   0.892E+01
DAV:   6    -0.125394399185E+04   -0.16757E+01   -0.16551E+01 31980   0.192E+01    0.500E+01
DAV:   7    -0.107101217396E+04    0.18293E+03   -0.14427E+02 28320   0.651E+01    0.348E+01
DAV:   8    -0.106229718932E+04    0.87150E+01   -0.91308E+01 31140   0.253E+01    0.262E+01
DAV:   9    -0.105980672906E+04    0.24905E+01   -0.45969E+01 31665   0.153E+01    0.260E+01
DAV:  10    -0.105852503982E+04    0.12817E+01   -0.32645E+01 30975   0.769E+00    0.203E+01
DAV:  11    -0.105937484824E+04   -0.84981E+00   -0.11528E+00 26265   0.378E+00    0.167E+01
DAV:  12    -0.105823121235E+04    0.11436E+01   -0.72536E+00 27405   0.122E+01    0.689E+00
DAV:  13    -0.105889832227E+04   -0.66711E+00   -0.18310E+00 29430   0.544E+00    0.249E+00
DAV:  14    -0.105880473914E+04    0.93583E-01   -0.37215E-01 29460   0.306E+00    0.175E+00
DAV:  15    -0.105872238923E+04    0.82350E-01   -0.16137E-01 29655   0.249E+00    0.140E+00
DAV:  16    -0.105866186450E+04    0.60525E-01   -0.56449E-02 29730   0.141E+00    0.950E-01
DAV:  17    -0.105860450935E+04    0.57355E-01   -0.55127E-02 29160   0.159E+00    0.478E-01
DAV:  18    -0.105857919294E+04    0.25316E-01   -0.40565E-02 29925   0.110E+00    0.328E-01
DAV:  19    -0.105856466773E+04    0.14525E-01   -0.17831E-02 30360   0.827E-01    0.217E-01
DAV:  20    -0.105855965306E+04    0.50147E-02   -0.94502E-03 30180   0.479E-01    0.127E-01
DAV:  21    -0.105855821973E+04    0.14333E-02   -0.39107E-03 28500   0.268E-01    0.846E-02
DAV:  22    -0.105855801952E+04    0.20021E-03   -0.13807E-03 27945   0.166E-01    0.537E-02
DAV:  23    -0.105855797907E+04    0.40445E-04   -0.34087E-04 23820   0.776E-02    0.354E-02
DAV:  24    -0.105855802191E+04   -0.42838E-04   -0.15837E-04 22110   0.479E-02    0.173E-02
DAV:  25    -0.105855802994E+04   -0.80303E-05   -0.34851E-05 17010   0.320E-02
   1 F= -.10585580E+04 E0= -.10585580E+04  d E =-.435549E-35  mag=     0.0005
```

Its density was then held while many empty bands were found on other meshes. ε₂ is the sum of the squared dipoles of all the vertical transitions at each energy, broadened by Gaussians of 0.1 eV, since tetrahedra need too much memory in so large a cell. This treats electrons and holes as independent, so it has no excitons, no local fields and no transitions that need a phonon. These are the optical run's main settings.

```
ENCUT = 600
NBANDS = 544
ISMEAR = 0
SIGMA = 0.1
ISPIN = 2
METAGGA = R2SCAN
LUSE_VDW = True
BPARAM = 11.95
CPARAM = 0.0093
ICHARG = 11
LOPTICS = True
OMEGAMAX = 120
NEDOS = 12001
CSHIFT = 1e-06
```

#### Convergence

On the 2×1×1 mesh VASP's real part begins with the static tensor:

```
  frequency dependent      REAL DIELECTRIC FUNCTION (independent particle, no local field effects) density-density
     E(ev)        X           Y           Z
    0.000000    4.079500    4.366231    4.623441
```

On the 3×2×1 mesh VASP's real part begins with the static tensor:

```
  frequency dependent      REAL DIELECTRIC FUNCTION (independent particle, no local field effects) density-density
     E(ev)        X           Y           Z
    0.000000    4.096521    4.233926    4.494143
```

| Mesh | Distinct points | Bands | Complete to (eV) | Least direct gap (eV) | ε₁(0) along x | Along y | Along z | Mean |
| --- | --- | --- | --- | --- | --- | --- | --- | --- |
| 2×1×1 | 2 | 570 | 25.7 | 0.553 | 4.078 | 4.361 | 4.617 | 4.352 |
| 3×2×1 | 4 | 600 | 26.85 | 0.553 | 4.094 | 4.229 | 4.488 | 4.270 |

A run is complete up to its top band's lowest level, measured from the valence top. VASP rounds the number of bands up to suit its processors, so two meshes can have unlike numbers. The finer mesh is the one used from here on. As a check, the static limit was also summed directly from the dipoles at the mesh's points, as ε = 1 + (8π e²/V) Σ w r²/ΔE, where r² is the squared dipole as a mean over x, y and z, with e² = 14.400 eV Å, V = 1124.44 Å³ and w each point's weight with its spins. That gives 4.271, against 4.275 from VASP. Up to 23 eV, where both runs are complete, this sum is 4.262 on the coarser mesh and 4.170 on the finer. The table shows how this sum and the oscillator strengths build up with the transitions' energy.

| Up to (eV) | ε₁(0) so far | Electrons' worth of strength |
| --- | --- | --- |
| 1 | 1.270 | 0.14 |
| 2 | 1.561 | 0.64 |
| 3 | 1.867 | 2.23 |
| 4 | 2.123 | 4.81 |
| 5 | 2.405 | 9.42 |
| 6 | 2.681 | 16.22 |
| 7 | 2.935 | 24.92 |
| 8 | 3.194 | 36.88 |
| 10 | 3.458 | 54.17 |
| 12 | 3.708 | 78.84 |
| 14 | 3.872 | 101.14 |
| 16 | 3.991 | 123.02 |
| 18 | 4.065 | 140.31 |
| 20 | 4.118 | 155.93 |
| 22 | 4.155 | 169.18 |
| 24 | 4.183 | 181.01 |
| 26 | 4.205 | 192.04 |
| 28 | 4.221 | 201.88 |
| 30 | 4.230 | 208.06 |
| all | 4.271 | 254.94 |

A complete set of bands would give about the cell's 464 electrons, so 209 are missing, all in transitions above 26.85 eV. One electron's strength at the energy ΔE adds (4π e² ħ²/mV)/ΔE² = 1.23 eV²/ΔE² to the static permittivity. So the permittivity here is too low, by at most 209 × 1.23/26.85² = 0.36, and by less as far as those transitions lie higher.

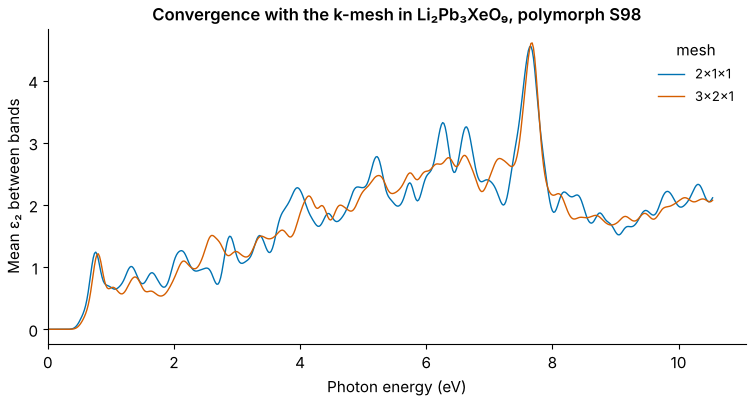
The mean ε₂ of transitions between bands on each k-mesh, as calculated, with no shift and no further smoothing.

#### The gap

The band edges were sought on the finer mesh and in a further run at the held density, at Γ and at the band edges' own points. These are VASP's levels in eV round the gap, where the edges and the least direct gap lie.

```
 spin component 2
 k-point     2 :       0.5000    0.0000    0.0000
  band No.  band energies     occupation
    231      -0.1094      1.00000
    232       0.0169      1.00000
    233       0.5852      0.00000
    234       0.7165      0.00000
 spin component 2
 k-point     1 :       0.0000    0.0000    0.0000
  band No.  band energies     occupation
    231      -0.0641      1.00000
    232       0.0109      1.00000
    233       0.5642      0.00000
    234       0.7057      0.00000
```

So r²SCAN+rVV10 has the valence top at (0.5, 0, 0), spin 2 and the conduction bottom at Γ, spin 2, and its gap is 0.5642 − 0.0169 = 0.547 eV. The least direct gap is 0.553 eV, at Γ, spin 2.

A semilocal functional tends to make gaps too narrow, so the levels were calculated again in the hybrid HSE06. A gap needs fewer k-points than a spectrum does. It was run at 500 eV on a 2×2×1 mesh, with the band edges' own points added at no weight where the mesh lacks them. r²SCAN was run first with the same settings and no rVV10, to give the starting orbitals and a gap to compare with.

```
 spin component 1
 k-point     1 :       0.0000    0.0000    0.0000
  band No.  band energies     occupation
    231      -0.0213      1.00000
    232       0.0384      1.00000
    233       0.7194      0.00000
    234       0.8770      0.00000
 k-point     2 :       0.5000    0.0000    0.0000
  band No.  band energies     occupation
    231      -0.0839      1.00000
    232       0.0109      1.00000
    233       0.7719      0.00000
    234       0.9046      0.00000
 k-point     3 :       0.0000    0.5000    0.0000
  band No.  band energies     occupation
    231      -0.1060      1.00000
    232      -0.0025      1.00000
    233       0.7525      0.00000
    234       0.8879      0.00000
 k-point     4 :       0.5000    0.5000    0.0000
  band No.  band energies     occupation
    231      -0.0633      1.00000
    232      -0.0146      1.00000
    233       0.7654      0.00000
    234       0.9107      0.00000
 spin component 2
 k-point     1 :       0.0000    0.0000    0.0000
  band No.  band energies     occupation
    231      -0.0399      1.00000
    232       0.0369      1.00000
    233       0.5611      0.00000
    234       0.7033      0.00000
 k-point     2 :       0.5000    0.0000    0.0000
  band No.  band energies     occupation
    231      -0.0831      1.00000
    232       0.0334      1.00000
    233       0.5809      0.00000
    234       0.7141      0.00000
 k-point     3 :       0.0000    0.5000    0.0000
  band No.  band energies     occupation
    231      -0.1095      1.00000
    232      -0.0083      1.00000
    233       0.5708      0.00000
    234       0.7054      0.00000
 k-point     4 :       0.5000    0.5000    0.0000
  band No.  band energies     occupation
    231      -0.0622      1.00000
    232       0.0001      1.00000
    233       0.5770      0.00000
    234       0.7240      0.00000
```

Its gap is 0.5611 − 0.0384 = 0.523 eV, and its least direct gap among these few points 0.524 eV. The hybrid then took these settings and cycles.

```
ENCUT = 500
NBANDS = 256
ISPIN = 2
GGA = PE
LHFCALC = True
HFSCREEN = 0.20787
PRECFOCK = Fast
```

```
       N       E                     dE             d eps       ncg     rms          rms(c)
DAV:   1    -0.386978071413E+03   -0.38698E+03   -0.28694E+01  5600   0.645E+01    0.570E+00
DAV:   2    -0.386940301529E+03    0.37770E-01   -0.26214E+00  7008   0.102E+01    0.469E+00
DAV:   3    -0.386700858201E+03    0.23944E+00   -0.40267E-01  6880   0.745E+00    0.333E+00
DAV:   4    -0.386617067741E+03    0.83790E-01   -0.18201E-01  7088   0.451E+00    0.235E+00
DAV:   5    -0.386584534050E+03    0.32534E-01   -0.51163E-02  6336   0.239E+00    0.168E+00
DAV:   6    -0.386570042486E+03    0.14492E-01   -0.17503E-02  5392   0.132E+00    0.121E+00
DAV:   7    -0.386563393026E+03    0.66495E-02   -0.93036E-03  4640   0.791E-01    0.884E-01
DAV:   8    -0.386560086723E+03    0.33063E-02   -0.45314E-03  3776   0.515E-01    0.653E-01
DAV:   9    -0.386558072099E+03    0.20146E-02   -0.14633E-03  2496   0.344E-01    0.484E-01
DAV:  10    -0.386556755094E+03    0.13170E-02   -0.16366E-03  2784   0.256E-01    0.359E-01
DAV:  11    -0.386555828089E+03    0.92701E-03   -0.11426E-03  2480   0.220E-01    0.267E-01
DAV:  12    -0.386555132696E+03    0.69539E-03   -0.99573E-04  2432   0.190E-01    0.198E-01
DAV:  13    -0.386554587969E+03    0.54473E-03   -0.81906E-04  2432   0.189E-01
   1 F= -.38655459E+03 E0= -.38655459E+03  d E =-.162583E-84  mag=    -0.0000
```

These are its levels at every point that was run.

```
 spin component 1
 k-point     1 :       0.0000    0.0000    0.0000
  band No.  band energies     occupation
    231      -0.6070      1.00000
    232      -0.4382      1.00000
    233       1.1354      0.00000
    234       1.3121      0.00000
 k-point     2 :       0.5000    0.0000    0.0000
  band No.  band energies     occupation
    231      -0.6390      1.00000
    232      -0.3745      1.00000
    233       1.2003      0.00000
    234       1.3423      0.00000
 k-point     3 :       0.0000    0.5000    0.0000
  band No.  band energies     occupation
    231      -0.6300      1.00000
    232      -0.4666      1.00000
    233       1.1828      0.00000
    234       1.3218      0.00000
 k-point     4 :       0.5000    0.5000    0.0000
  band No.  band energies     occupation
    231      -0.6395      1.00000
    232      -0.4046      1.00000
    233       1.1989      0.00000
    234       1.3468      0.00000
 spin component 2
 k-point     1 :       0.0000    0.0000    0.0000
  band No.  band energies     occupation
    231      -0.6149      1.00000
    232      -0.4721      1.00000
    233       1.1105      0.00000
    234       1.2772      0.00000
 k-point     2 :       0.5000    0.0000    0.0000
  band No.  band energies     occupation
    231      -0.6386      1.00000
    232      -0.3573      1.00000
    233       1.1581      0.00000
    234       1.2906      0.00000
 k-point     3 :       0.0000    0.5000    0.0000
  band No.  band energies     occupation
    231      -0.6339      1.00000
    232      -0.4781      1.00000
    233       1.1458      0.00000
    234       1.2808      0.00000
 k-point     4 :       0.5000    0.5000    0.0000
  band No.  band energies     occupation
    231      -0.6388      1.00000
    232      -0.3945      1.00000
    233       1.1572      0.00000
    234       1.3021      0.00000
```

The valence top lies at (0.5, 0, 0) in spin 2 and the conduction bottom at Γ in spin 2, so the gap is 1.1105 − (-0.3573) = 1.468 eV. Among these points the least direct gap is 1.515 eV, at (0.5, 0, 0). At the same settings the hybrid thus changes the gap by +0.945 eV. Those settings, with no rVV10, a lower cutoff and fewer points, take the gap from r²SCAN+rVV10's 0.547 to 0.523 eV, which no error bar here covers. Against the gap of the spectrum's own bands, HSE06's lies 1.4678 − 0.5473 = 0.9205 eV higher. Moving all their empty levels up by that puts their least direct gap at 0.553 + 0.920 = 1.47 eV.

These are the gaps within each spin, from the levels of those two runs.

| Spin | r²SCAN (eV) | HSE06 (eV) | Change |
| --- | --- | --- | --- |
| 1 | 0.681 | 1.510 | +0.829 |
| 2 | 0.524 | 1.468 | +0.944 |

For an error bar both were run again on a 2×1×1 mesh. First r²SCAN, then HSE06:

```
 spin component 1
 k-point     1 :       0.0000    0.0000    0.0000
  band No.  band energies     occupation
    231      -0.0202      1.00000
    232       0.0416      1.00000
    233       0.7145      0.00000
    234       0.8727      0.00000
 spin component 2
 k-point     1 :       0.0000    0.0000    0.0000
  band No.  band energies     occupation
    231      -0.0358      1.00000
    232       0.0411      1.00000
    233       0.5613      0.00000
    234       0.7065      0.00000
```

```
 spin component 2
 k-point     2 :       0.5000    0.0000    0.0000
  band No.  band energies     occupation
    231      -0.6336      1.00000
    232      -0.3621      1.00000
    233       1.1550      0.00000
    234       1.2884      0.00000
 spin component 2
 k-point     1 :       0.0000    0.0000    0.0000
  band No.  band energies     occupation
    231      -0.6128      1.00000
    232      -0.4762      1.00000
    233       1.1092      0.00000
    234       1.2753      0.00000
```

Here the gaps are 0.5613 − 0.0416 = 0.520 eV and 1.1092 − (-0.3621) = 1.471 eV, so the hybrid's change is +0.952 eV. HSE06's gaps on the two meshes differ by |1.4678 − 1.4713| = 0.0035 eV.

Heavy atoms' orbitals make up part of the band edges, but the run with spin–orbit coupling gave no result, because the electrons didn't settle.

#### Which transitions are allowed

A transition's oscillator strength along an axis is f = ΔE |r|² / (ħ²/2m), with r the dipole between its two states, read from VASP's file WAVEDER. It is added up over degenerate levels, for one spin. ħ²/2m is 3.810 eV Å². Here and below, physical constants are CODATA's. V1 is the highest filled band and C1 the lowest empty one. Here a transition counts as allowed if f reaches 0.05 along some axis, as forbidden if it stays under 0.001, and as weak in between. These are the lowest at the points of the further run, among those from at most the 11 highest filled bands to at most the 7 lowest empty ones, with r²SCAN+rVV10's own energies.

At Γ:

| ΔE (eV) | Spin | From | To | r² along x, y, z (Å²) | f along x | f along y | f along z | Kind |
| --- | --- | --- | --- | --- | --- | --- | --- | --- |
| 0.553 | 2 | V1 (O p 87%) | C1 (O p 95%) | 0.0001, 0.0003, 0.1387 | 0.0000 | 0.0000 | 0.0201 | weak |
| 0.628 | 2 | V2 (O p 86%) | C1 (O p 95%) | 0.0188, 0.0002, 0.0387 | 0.0031 | 0.0000 | 0.0064 | weak |
| 0.695 | 2 | V1 (O p 87%) | C2 (O p 97%) | 0.0004, 0.0041, 0.0016 | 0.0001 | 0.0007 | 0.0003 | forbidden |
| 0.705 | 1 | V1 (O p 86%) | C1 (O p 93%) | 0.0182, 0.2552, 0.6006 | 0.0034 | 0.0472 | 0.1111 | allowed |
| 0.755 | 2 | V3 (O p 85%) | C1 (O p 95%) | 0.0103, 0.0031, 0.0000 | 0.0020 | 0.0006 | 0.0000 | weak |
| 0.763 | 1 | V2 (O p 84%) | C1 (O p 93%) | 0.0192, 0.1807, 0.1996 | 0.0039 | 0.0362 | 0.0400 | weak |
| 0.770 | 2 | V2 (O p 86%) | C2 (O p 97%) | 0.0017, 0.0258, 0.0160 | 0.0003 | 0.0052 | 0.0032 | weak |
| 0.785 | 2 | V4 (O p 78%) | C1 (O p 95%) | 0.0016, 0.0020, 0.0378 | 0.0003 | 0.0004 | 0.0078 | weak |
| 0.860 | 1 | V1 (O p 86%) | C2 (O p 97%) | 0.0006, 0.0009, 0.0414 | 0.0001 | 0.0002 | 0.0093 | weak |
| 0.891 | 1 | V3 (O p 85%) | C1 (O p 93%) | 0.0036, 0.1710, 0.0655 | 0.0008 | 0.0400 | 0.0153 | weak |
| 0.897 | 2 | V3 (O p 85%) | C2 (O p 97%) | 0.0024, 0.0072, 0.0039 | 0.0006 | 0.0017 | 0.0009 | weak |
| 0.902 | 2 | V1 (O p 87%) | C3 (O p 92%) | 0.0027, 0.0001, 0.1038 | 0.0006 | 0.0000 | 0.0246 | weak |

At (0.5, 0, 0):

| ΔE (eV) | Spin | From | To | r² along x, y, z (Å²) | f along x | f along y | f along z | Kind |
| --- | --- | --- | --- | --- | --- | --- | --- | --- |
| 0.568 | 2 | V1 (O p 75% and Pb s 11%) | C1 (O p 96%) | 0.0525, 0.0609, 0.0759 | 0.0078 | 0.0091 | 0.0113 | weak |
| 0.695 | 2 | V2 (O p 80%) | C1 (O p 96%) | 0.0310, 0.0046, 0.0021 | 0.0056 | 0.0008 | 0.0004 | weak |
| 0.700 | 2 | V1 (O p 75% and Pb s 11%) | C2 (O p 98%) | 0.0144, 0.1112, 0.0010 | 0.0027 | 0.0204 | 0.0002 | weak |
| 0.779 | 1 | V1 (O p 77%) | C1 (O p 94%) | 0.0205, 0.5602, 0.7026 | 0.0042 | 0.1146 | 0.1437 | allowed |
| 0.806 | 2 | V3 (O p 92%) | C1 (O p 96%) | 0.0053, 0.0018, 0.0215 | 0.0011 | 0.0004 | 0.0045 | weak |
| 0.826 | 2 | V2 (O p 80%) | C2 (O p 98%) | 0.0030, 0.0003, 0.0002 | 0.0006 | 0.0001 | 0.0000 | forbidden |
| 0.882 | 1 | V2 (O p 80%) | C1 (O p 94%) | 0.0000, 0.0240, 0.0016 | 0.0000 | 0.0056 | 0.0004 | weak |
| 0.891 | 2 | V4 (O p 87%) | C1 (O p 96%) | 0.0054, 0.0054, 0.0330 | 0.0013 | 0.0013 | 0.0077 | weak |
| 0.897 | 2 | V5 (O p 86%) | C1 (O p 96%) | 0.0018, 0.0000, 0.0011 | 0.0004 | 0.0000 | 0.0003 | forbidden |
| 0.909 | 1 | V1 (O p 77%) | C2 (O p 97%) | 0.0002, 0.0387, 0.0601 | 0.0000 | 0.0092 | 0.0143 | weak |
| 0.934 | 2 | V6 (O p 84%) | C1 (O p 96%) | 0.0105, 0.0038, 0.0376 | 0.0026 | 0.0009 | 0.0092 | weak |
| 0.937 | 2 | V3 (O p 92%) | C2 (O p 98%) | 0.0003, 0.0053, 0.0059 | 0.0001 | 0.0013 | 0.0014 | weak |

The lowest transition, at Γ, goes from O p 87% to O p 95%. It is weak, with f = 0.020 along z. The lowest allowed one at the points listed lies 0.152 eV higher, at Γ.

#### The spectrum

These are rows of VASP's imaginary part, every 0.1 eV and then every 0.5, on the 3×2×1 mesh, from just under the gap, before any shift.

```
  frequency dependent IMAGINARY DIELECTRIC FUNCTION (independent particle, no local field effects) density-density
     E(ev)      X         Y         Z
    0.300000    0.000078    0.000069    0.000174
    0.400000    0.002210    0.001618    0.009090
    0.500000    0.037954    0.033647    0.109585
    0.600000    0.131569    0.214755    0.400401
    0.700000    0.169325    0.902962    1.239213
    0.800000    0.163330    1.502917    1.959741
    0.900000    0.200729    0.884508    1.235369
    1.000000    0.385273    0.774132    0.839286
    1.100000    0.364215    0.750023    0.720289
    1.200000    0.434356    0.552064    0.753390
    1.300000    0.704200    0.558909    0.994710
    1.400000    0.706505    0.672580    1.126389
    1.500000    0.503443    0.558203    0.939649
    1.600000    0.393106    0.520906    0.899837
    1.700000    0.373238    0.587304    0.784509
    1.800000    0.357358    0.648068    0.614128
    1.900000    0.385011    0.756154    0.698102
    2.000000    0.510146    0.865169    1.052096
    2.100000    0.667320    0.996605    1.518876
    2.200000    0.560758    1.156523    1.497235
    2.300000    0.622466    1.215939    1.087871
    2.400000    0.833649    1.086370    1.154963
    2.500000    1.379262    1.262362    1.232027
    2.600000    1.702665    1.749099    1.127012
    2.700000    1.544951    1.838455    0.857717
    2.800000    1.455726    1.390265    0.890829
    2.900000    1.441071    1.221028    0.989040
    3.000000    1.574101    1.145644    1.028142
    3.100000    1.404338    1.018702    1.088809
    3.200000    1.514143    0.936809    1.133197
    3.300000    1.536069    1.349523    1.311010
    3.400000    1.411253    1.570824    1.507270
    3.500000    1.388238    1.444848    1.541550
    3.600000    1.481782    1.459512    1.579169
    3.700000    1.623729    1.579540    1.562250
    3.800000    1.394753    1.677371    1.447002
    3.900000    1.655854    1.548828    1.436660
    4.000000    2.306845    1.701985    1.570533
    4.100000    2.803731    1.867263    1.651858
    4.200000    2.668742    1.994077    1.535265
    4.300000    2.102339    2.165350    1.649209
    4.400000    1.752716    2.175639    1.821186
    4.500000    1.815179    1.648255    1.822629
    4.600000    2.295448    1.785047    1.787071
    4.700000    2.083917    2.076787    1.706618
    4.800000    2.013490    1.871959    1.833149
    4.900000    2.163943    1.811532    2.125516
    5.000000    2.347359    2.021345    2.296368
    5.100000    2.934845    2.112892    1.940164
    5.200000    3.247681    2.215944    1.884079
    5.300000    2.985177    2.228937    2.089746
    5.400000    2.632092    1.993867    2.055917
    5.500000    2.438667    2.070917    2.086036
    5.600000    2.415626    2.221737    2.261229
    5.700000    2.938091    2.194684    2.296808
    5.800000    2.538748    2.117301    2.674547
    5.900000    2.214216    2.172944    2.945945
    6.000000    2.513004    2.369222    2.736582
    6.100000    2.512754    2.329935    2.948662
    6.200000    2.542405    2.249703    3.175658
    6.300000    2.311557    2.274787    3.553679
    6.400000    2.541484    2.366714    3.273913
    6.500000    2.552131    2.471393    2.841772
    6.600000    2.698657    2.629576    3.068500
    6.700000    2.716055    2.223019    2.998572
    6.800000    2.565009    1.916223    2.598742
    6.900000    2.603869    1.857935    2.220240
    7.000000    2.772459    1.985724    2.589102
    7.100000    2.913129    2.117052    3.019328
    7.200000    3.044852    2.170310    2.969071
    7.300000    3.165701    2.105792    2.711123
    7.400000    3.279009    2.169886    2.516947
    7.500000    3.660992    2.932241    2.939936
    7.600000    4.614954    3.956545    4.059882
    7.700000    4.766775    4.361393    4.490791
    7.800000    3.665904    2.971038    3.196703
    7.900000    2.741409    1.849275    2.518326
    8.000000    2.810870    1.526489    2.137733
    8.100000    2.860616    1.671162    2.003860
    8.200000    2.415698    1.698496    1.920782
    8.300000    2.029384    1.480875    1.871143
    8.400000    2.007159    1.436892    1.911664
    8.500000    1.975948    1.549976    1.871731
    8.600000    1.853614    1.697214    1.870867
    8.700000    1.702222    1.908022    1.881884
    8.800000    1.727350    1.805014    1.734042
    8.900000    1.698400    1.617438    1.722838
    9.000000    1.656084    1.675203    1.780291
    9.100000    1.742447    1.882631    1.748503
    9.200000    1.754662    1.908495    1.715584
    9.300000    1.730517    1.752935    1.744170
    9.400000    1.849265    1.898921    1.722216
    9.500000    1.806225    1.942596    1.782957
    9.600000    1.663593    1.853223    1.782164
    9.700000    1.724251    2.033197    1.872390
    9.800000    1.878233    2.093344    1.918116
    9.900000    2.126757    2.032469    1.812209
   10.000000    2.163304    2.155264    1.838579
   10.100000    2.168304    2.327623    1.880436
   10.200000    2.212048    2.138432    1.850888
   10.300000    2.339221    2.052041    1.834144
   10.400000    2.310452    2.103077    1.857573
   10.500000    2.063155    2.188562    1.873974
   11.000000    2.423134    2.077470    2.466493
   11.500000    2.217903    2.075940    2.204657
   12.000000    2.024614    2.083522    2.246167
   12.500000    1.699174    1.894272    1.933818
   13.000000    1.510046    1.508521    1.614432
   13.500000    1.494244    1.471091    1.427873
   14.000000    1.453070    1.509030    1.342003
   14.500000    1.419815    1.569572    1.339665
   15.000000    1.291185    1.539323    1.112514
   15.500000    2.131760    1.987918    2.021829
   16.000000    1.146336    1.202374    1.070777
   16.500000    0.996273    1.100176    0.959575
   17.000000    0.919446    1.074623    0.970342
   17.500000    0.907746    0.980091    0.883721
   18.000000    0.835562    0.856869    0.830504
   18.500000    0.752634    0.889124    0.819438
   19.000000    0.845329    0.907980    0.775635
   19.500000    0.747305    0.831068    0.702244
   20.000000    0.676166    0.735343    0.641968
   20.500000    0.766067    0.712957    0.633473
   21.000000    0.545475    0.594850    0.582350
   21.500000    0.534350    0.552047    0.594493
   22.000000    0.494817    0.497867    0.514233
   22.500000    0.483079    0.532827    0.530012
   23.000000    0.454728    0.520218    0.521352
   23.500000    0.456309    0.511089    0.468821
   24.000000    0.452779    0.459485    0.467325
```

Every transition under 30 eV was moved up by the 0.920 eV that brings the gap to HSE06's, with its dipole kept, and ε₁ was found again. That takes the mean static permittivity from 4.27 to 3.65, with principal values from 3.55 to 3.81.

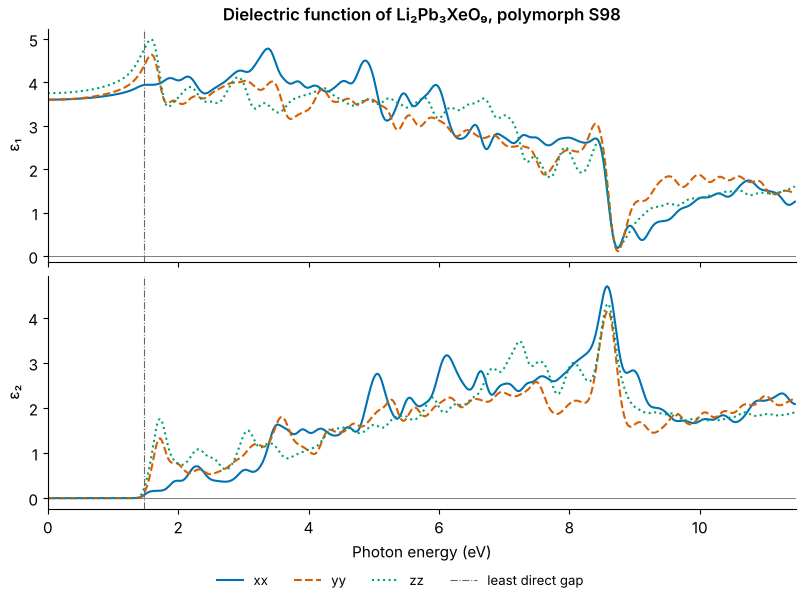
The real (top) and imaginary (bottom) diagonal parts of the dielectric tensor from independent transitions in r²SCAN+rVV10, moved up by 0.92 eV to HSE06's gap, smoothed by 0.05 eV.

The table gives the tensor that results, in the axes above, each value as a mean over 0.02 eV. The complex index is n + ik = √ε, the absorption coefficient is α = 4πk/λ, and the reflectance face on is |(√ε − 1)/(√ε + 1)|². In the table n, k and α are those of the mean of the tensor's diagonal, and R is the mean over its three principal polarisations.

| Energy (eV) | ε₁ xx | ε₁ yy | ε₁ zz | ε₁ xy | ε₁ xz | ε₁ yz | ε₂ xx | ε₂ yy | ε₂ zz | ε₂ xy | ε₂ xz | ε₂ yz | n | k | α (1/µm) | R (%) |
| --- | --- | --- | --- | --- | --- | --- | --- | --- | --- | --- | --- | --- | --- | --- | --- | --- |
| 0.0 | 3.60 | 3.60 | 3.75 | 0.05 | 0.06 | 0.08 | 0.00 | 0.00 | 0.00 | 0.00 | 0.00 | 0.00 | 1.911 | 0.000 | 0.00 | 9.8 |
| 0.5 | 3.63 | 3.64 | 3.80 | 0.05 | 0.06 | 0.09 | 0.00 | 0.00 | 0.00 | 0.00 | 0.00 | 0.00 | 1.920 | 0.000 | 0.00 | 9.9 |
| 0.6 | 3.64 | 3.65 | 3.82 | 0.05 | 0.06 | 0.09 | 0.00 | 0.00 | 0.00 | 0.00 | 0.00 | 0.00 | 1.925 | 0.000 | 0.00 | 10.0 |
| 0.7 | 3.65 | 3.68 | 3.85 | 0.05 | 0.07 | 0.10 | 0.00 | 0.00 | 0.00 | 0.00 | 0.00 | 0.00 | 1.930 | 0.000 | 0.00 | 10.1 |
| 0.8 | 3.67 | 3.70 | 3.88 | 0.06 | 0.07 | 0.11 | 0.00 | 0.00 | 0.00 | 0.00 | 0.00 | 0.00 | 1.937 | 0.000 | 0.00 | 10.2 |
| 0.9 | 3.69 | 3.74 | 3.92 | 0.06 | 0.07 | 0.12 | 0.00 | 0.00 | 0.00 | 0.00 | 0.00 | 0.00 | 1.945 | 0.000 | 0.00 | 10.3 |
| 1.0 | 3.71 | 3.78 | 3.97 | 0.06 | 0.08 | 0.13 | 0.00 | 0.00 | 0.00 | 0.00 | 0.00 | 0.00 | 1.955 | 0.000 | 0.00 | 10.4 |
| 1.1 | 3.74 | 3.83 | 4.04 | 0.06 | 0.08 | 0.15 | 0.00 | 0.00 | 0.00 | 0.00 | 0.00 | 0.00 | 1.968 | 0.000 | 0.00 | 10.6 |
| 1.2 | 3.78 | 3.90 | 4.14 | 0.07 | 0.09 | 0.17 | 0.00 | 0.00 | 0.00 | 0.00 | 0.00 | 0.00 | 1.985 | 0.000 | 0.00 | 10.9 |
| 1.3 | 3.83 | 4.00 | 4.28 | 0.07 | 0.12 | 0.21 | 0.00 | 0.00 | 0.00 | 0.00 | 0.00 | 0.00 | 2.010 | 0.000 | 0.00 | 11.2 |
| 1.4 | 3.91 | 4.17 | 4.53 | 0.07 | 0.16 | 0.27 | 0.00 | 0.00 | 0.00 | 0.00 | 0.00 | 0.00 | 2.051 | 0.000 | 0.00 | 11.8 |
| 1.5 | 3.96 | 4.45 | 4.83 | 0.13 | 0.20 | 0.51 | 0.12 | 0.16 | 0.33 | -0.05 | 0.10 | -0.03 | 2.101 | 0.048 | 0.73 | 12.6 |
| 1.6 | 3.94 | 4.75 | 5.12 | 0.25 | 0.17 | 0.90 | 0.16 | 0.68 | 0.97 | 0.06 | 0.22 | 0.50 | 2.150 | 0.140 | 2.27 | 13.4 |
| 1.7 | 3.96 | 4.17 | 4.39 | 0.11 | 0.00 | 0.17 | 0.16 | 1.50 | 1.94 | 0.26 | 0.32 | 1.46 | 2.064 | 0.291 | 5.01 | 13.7 |
| 1.8 | 4.06 | 3.42 | 3.37 | -0.05 | -0.20 | -0.99 | 0.17 | 1.02 | 1.42 | 0.14 | 0.20 | 0.82 | 1.915 | 0.228 | 4.16 | 11.7 |
| 1.9 | 4.13 | 3.62 | 3.50 | 0.01 | -0.20 | -0.83 | 0.35 | 0.75 | 0.87 | 0.09 | -0.01 | -0.14 | 1.943 | 0.169 | 3.25 | 10.5 |
| 2.0 | 4.01 | 3.53 | 3.64 | -0.07 | -0.06 | -0.25 | 0.39 | 0.79 | 0.76 | 0.11 | -0.06 | -0.35 | 1.938 | 0.167 | 3.39 | 10.6 |
| 2.1 | 4.13 | 3.49 | 3.83 | -0.08 | -0.05 | 0.04 | 0.39 | 0.59 | 0.73 | -0.01 | -0.02 | -0.13 | 1.959 | 0.145 | 3.09 | 10.7 |
| 2.2 | 4.13 | 3.67 | 3.93 | 0.00 | -0.03 | -0.02 | 0.65 | 0.54 | 0.94 | -0.04 | -0.09 | 0.07 | 1.985 | 0.179 | 3.98 | 11.2 |
| 2.3 | 3.88 | 3.68 | 3.74 | 0.03 | 0.06 | -0.09 | 0.74 | 0.66 | 1.13 | -0.03 | -0.05 | 0.01 | 1.952 | 0.215 | 5.02 | 10.9 |
| 2.4 | 3.72 | 3.61 | 3.53 | 0.09 | 0.03 | 0.00 | 0.56 | 0.59 | 0.98 | -0.02 | 0.00 | 0.02 | 1.911 | 0.186 | 4.53 | 10.2 |
| 2.5 | 3.81 | 3.74 | 3.58 | 0.09 | 0.02 | -0.03 | 0.40 | 0.51 | 0.90 | 0.06 | -0.01 | 0.12 | 1.933 | 0.156 | 3.96 | 10.4 |
| 2.6 | 3.91 | 3.84 | 3.49 | 0.04 | 0.04 | -0.14 | 0.38 | 0.58 | 0.83 | 0.07 | -0.02 | 0.09 | 1.941 | 0.154 | 4.05 | 10.5 |
| 2.7 | 4.00 | 3.91 | 3.65 | 0.03 | 0.05 | -0.14 | 0.36 | 0.62 | 0.62 | 0.05 | -0.01 | 0.03 | 1.967 | 0.136 | 3.72 | 10.8 |
| 2.8 | 4.13 | 4.00 | 3.95 | 0.03 | 0.06 | -0.19 | 0.37 | 0.73 | 0.67 | 0.05 | 0.00 | -0.06 | 2.012 | 0.147 | 4.17 | 11.5 |
| 2.9 | 4.27 | 3.99 | 4.16 | 0.04 | 0.06 | -0.03 | 0.47 | 0.86 | 0.97 | 0.04 | 0.02 | -0.23 | 2.043 | 0.188 | 5.52 | 12.1 |
| 3.0 | 4.27 | 4.04 | 4.04 | 0.05 | 0.03 | 0.25 | 0.65 | 0.93 | 1.42 | 0.06 | 0.06 | -0.07 | 2.044 | 0.245 | 7.45 | 12.4 |
| 3.1 | 4.23 | 4.01 | 3.52 | 0.05 | -0.02 | 0.07 | 0.59 | 1.13 | 1.54 | 0.08 | 0.04 | 0.27 | 1.999 | 0.272 | 8.56 | 12.0 |
| 3.2 | 4.45 | 3.86 | 3.35 | 0.02 | -0.04 | -0.17 | 0.59 | 1.23 | 1.15 | 0.09 | -0.04 | 0.04 | 1.988 | 0.249 | 8.07 | 11.6 |
| 3.3 | 4.69 | 3.81 | 3.57 | 0.01 | 0.04 | 0.05 | 0.78 | 1.12 | 1.12 | 0.10 | -0.07 | -0.04 | 2.021 | 0.249 | 8.32 | 12.1 |
| 3.4 | 4.85 | 4.02 | 3.45 | -0.03 | 0.10 | 0.05 | 1.25 | 1.21 | 1.24 | 0.08 | 0.01 | 0.10 | 2.049 | 0.301 | 10.38 | 12.7 |
| 3.5 | 4.40 | 4.02 | 3.31 | 0.02 | 0.03 | 0.05 | 1.70 | 1.63 | 1.16 | 0.09 | 0.11 | 0.12 | 2.012 | 0.372 | 13.20 | 12.6 |
| 3.6 | 4.11 | 3.50 | 3.33 | -0.06 | -0.11 | -0.02 | 1.57 | 1.89 | 0.91 | 0.16 | 0.06 | 0.27 | 1.946 | 0.373 | 13.62 | 11.8 |
| 3.7 | 3.94 | 3.10 | 3.55 | -0.18 | -0.14 | -0.25 | 1.50 | 1.50 | 0.88 | 0.04 | -0.13 | 0.20 | 1.909 | 0.338 | 12.69 | 11.1 |
| 3.8 | 4.04 | 3.23 | 3.65 | -0.03 | 0.08 | -0.23 | 1.37 | 1.22 | 0.96 | -0.08 | -0.23 | -0.02 | 1.932 | 0.307 | 11.82 | 11.1 |
| 3.9 | 3.97 | 3.30 | 3.69 | -0.03 | 0.20 | -0.06 | 1.58 | 1.15 | 1.02 | 0.05 | -0.03 | -0.04 | 1.939 | 0.323 | 12.76 | 11.3 |
| 4.0 | 3.85 | 3.36 | 3.73 | -0.07 | 0.02 | -0.09 | 1.43 | 1.06 | 1.08 | -0.05 | 0.06 | 0.14 | 1.934 | 0.307 | 12.46 | 11.1 |
| 4.1 | 3.96 | 3.60 | 3.78 | 0.04 | 0.02 | -0.30 | 1.48 | 0.93 | 1.12 | -0.03 | -0.16 | 0.07 | 1.967 | 0.299 | 12.41 | 11.5 |
| 4.2 | 3.84 | 3.92 | 3.90 | -0.01 | 0.26 | -0.30 | 1.57 | 1.24 | 1.25 | 0.08 | -0.04 | -0.19 | 1.999 | 0.339 | 14.42 | 12.2 |
| 4.3 | 3.77 | 3.68 | 3.83 | -0.10 | 0.10 | -0.06 | 1.43 | 1.57 | 1.49 | -0.02 | 0.14 | -0.29 | 1.976 | 0.379 | 16.51 | 12.2 |
| 4.4 | 3.88 | 3.53 | 3.68 | 0.02 | 0.01 | 0.04 | 1.38 | 1.46 | 1.54 | -0.11 | 0.03 | -0.13 | 1.958 | 0.373 | 16.62 | 11.9 |
| 4.5 | 4.04 | 3.56 | 3.61 | 0.12 | 0.05 | 0.03 | 1.42 | 1.46 | 1.56 | 0.04 | 0.02 | -0.21 | 1.970 | 0.376 | 17.13 | 12.1 |
| 4.6 | 4.00 | 3.66 | 3.51 | -0.05 | 0.01 | 0.26 | 1.64 | 1.52 | 1.58 | 0.15 | -0.01 | -0.12 | 1.971 | 0.400 | 18.67 | 12.3 |
| 4.7 | 3.97 | 3.51 | 3.45 | -0.16 | 0.10 | 0.23 | 1.45 | 1.71 | 1.48 | 0.00 | -0.06 | 0.12 | 1.950 | 0.396 | 18.85 | 12.0 |
| 4.8 | 4.43 | 3.48 | 3.55 | -0.09 | 0.13 | 0.10 | 1.55 | 1.55 | 1.43 | -0.10 | 0.07 | 0.25 | 1.991 | 0.379 | 18.43 | 12.4 |
| 4.9 | 4.54 | 3.63 | 3.64 | -0.03 | -0.02 | -0.14 | 2.19 | 1.67 | 1.53 | -0.10 | 0.07 | 0.20 | 2.033 | 0.441 | 21.92 | 13.4 |
| 5.0 | 4.15 | 3.60 | 3.54 | 0.02 | 0.02 | -0.10 | 2.72 | 1.84 | 1.66 | -0.11 | -0.07 | 0.01 | 2.008 | 0.516 | 26.16 | 13.7 |
| 5.1 | 3.35 | 3.46 | 3.48 | 0.04 | 0.09 | 0.02 | 2.78 | 1.99 | 1.55 | -0.06 | -0.02 | 0.05 | 1.932 | 0.545 | 28.19 | 13.2 |
| 5.2 | 3.07 | 3.44 | 3.66 | 0.01 | 0.09 | -0.01 | 2.17 | 2.07 | 1.59 | -0.09 | -0.03 | 0.19 | 1.911 | 0.509 | 26.83 | 12.6 |
| 5.3 | 3.23 | 3.01 | 3.59 | 0.12 | 0.11 | -0.19 | 1.81 | 2.26 | 1.81 | -0.15 | 0.01 | 0.15 | 1.883 | 0.520 | 27.94 | 12.4 |
| 5.4 | 3.70 | 2.87 | 3.52 | 0.22 | 0.11 | -0.18 | 1.73 | 1.73 | 1.81 | -0.01 | 0.00 | 0.03 | 1.891 | 0.465 | 25.43 | 11.8 |
| 5.5 | 3.77 | 3.27 | 3.40 | 0.14 | 0.14 | -0.14 | 2.25 | 1.72 | 1.84 | 0.12 | 0.05 | -0.02 | 1.931 | 0.502 | 27.97 | 12.6 |
| 5.6 | 3.38 | 3.20 | 3.46 | 0.04 | 0.10 | -0.06 | 2.18 | 2.06 | 1.70 | 0.14 | 0.08 | 0.00 | 1.902 | 0.521 | 29.55 | 12.5 |
| 5.7 | 3.57 | 2.92 | 3.59 | -0.06 | 0.07 | -0.10 | 2.00 | 1.92 | 1.81 | 0.12 | 0.12 | 0.07 | 1.901 | 0.502 | 28.97 | 12.3 |
| 5.8 | 3.69 | 3.13 | 3.70 | -0.13 | -0.04 | -0.18 | 2.13 | 1.77 | 2.03 | 0.05 | 0.03 | 0.04 | 1.941 | 0.509 | 29.92 | 12.8 |
| 5.9 | 3.92 | 3.21 | 3.35 | -0.21 | 0.10 | -0.19 | 2.24 | 2.00 | 2.33 | -0.11 | -0.04 | -0.03 | 1.951 | 0.561 | 33.54 | 13.5 |
| 6.0 | 3.95 | 3.12 | 3.12 | 0.02 | 0.11 | -0.12 | 2.83 | 2.09 | 1.99 | -0.34 | 0.09 | -0.09 | 1.937 | 0.595 | 36.17 | 13.6 |
| 6.1 | 3.41 | 3.05 | 3.35 | 0.26 | 0.02 | -0.06 | 3.24 | 2.20 | 1.86 | -0.15 | 0.06 | -0.02 | 1.917 | 0.635 | 39.28 | 14.0 |
| 6.2 | 2.84 | 2.83 | 3.45 | 0.19 | 0.04 | -0.13 | 3.05 | 2.26 | 2.07 | 0.00 | 0.04 | 0.02 | 1.864 | 0.660 | 41.47 | 13.8 |
| 6.3 | 2.68 | 2.73 | 3.33 | 0.16 | 0.02 | -0.16 | 2.70 | 2.02 | 2.08 | -0.02 | 0.01 | -0.02 | 1.817 | 0.624 | 39.84 | 12.8 |
| 6.4 | 2.71 | 2.92 | 3.45 | 0.21 | 0.07 | -0.16 | 2.48 | 2.03 | 2.05 | 0.01 | -0.01 | -0.01 | 1.840 | 0.594 | 38.53 | 12.7 |
| 6.5 | 2.97 | 2.87 | 3.52 | 0.22 | 0.07 | -0.26 | 2.35 | 2.19 | 2.23 | 0.07 | 0.00 | -0.05 | 1.866 | 0.605 | 39.84 | 13.1 |
| 6.6 | 3.06 | 2.75 | 3.54 | 0.20 | 0.13 | -0.21 | 2.82 | 2.20 | 2.28 | 0.17 | 0.00 | -0.18 | 1.881 | 0.647 | 43.28 | 13.7 |
| 6.7 | 2.36 | 2.70 | 3.68 | 0.07 | 0.12 | -0.16 | 2.75 | 2.14 | 2.58 | 0.19 | 0.10 | -0.18 | 1.837 | 0.678 | 46.03 | 13.8 |
| 6.8 | 2.65 | 2.80 | 3.39 | 0.12 | 0.03 | -0.15 | 2.17 | 2.14 | 2.94 | 0.16 | 0.09 | -0.21 | 1.838 | 0.658 | 45.32 | 13.3 |
| 6.9 | 2.86 | 2.76 | 3.11 | 0.03 | 0.01 | -0.18 | 2.48 | 2.34 | 2.79 | 0.31 | 0.06 | -0.26 | 1.839 | 0.689 | 48.19 | 13.8 |
| 7.0 | 2.74 | 2.56 | 3.30 | -0.18 | -0.01 | -0.06 | 2.53 | 2.36 | 2.86 | 0.26 | -0.02 | -0.41 | 1.833 | 0.704 | 49.95 | 14.0 |
| 7.1 | 2.61 | 2.51 | 3.14 | -0.28 | 0.12 | 0.08 | 2.56 | 2.27 | 3.15 | 0.04 | -0.05 | -0.38 | 1.814 | 0.733 | 52.75 | 14.2 |
| 7.2 | 2.62 | 2.54 | 2.93 | -0.13 | 0.11 | 0.24 | 2.33 | 2.26 | 3.49 | -0.16 | 0.06 | -0.36 | 1.804 | 0.746 | 54.42 | 14.2 |
| 7.3 | 2.85 | 2.53 | 2.15 | 0.02 | 0.04 | 0.36 | 2.48 | 2.35 | 3.41 | -0.15 | 0.04 | -0.15 | 1.765 | 0.778 | 57.59 | 14.7 |
| 7.4 | 2.70 | 2.50 | 2.23 | 0.14 | 0.07 | 0.27 | 2.57 | 2.44 | 2.84 | -0.13 | -0.04 | 0.04 | 1.744 | 0.750 | 56.24 | 13.9 |
| 7.5 | 2.77 | 2.20 | 2.31 | 0.22 | 0.17 | 0.07 | 2.65 | 2.65 | 3.04 | 0.03 | 0.00 | 0.09 | 1.749 | 0.795 | 60.41 | 14.7 |
| 7.6 | 2.59 | 1.82 | 2.02 | 0.10 | 0.14 | 0.02 | 2.73 | 2.32 | 3.03 | 0.11 | 0.05 | -0.11 | 1.671 | 0.805 | 62.05 | 14.2 |
| 7.7 | 2.53 | 1.95 | 1.74 | 0.13 | 0.14 | 0.17 | 2.62 | 1.95 | 2.72 | 0.07 | 0.07 | -0.08 | 1.623 | 0.749 | 58.46 | 12.9 |
| 7.8 | 2.68 | 2.20 | 2.03 | 0.10 | 0.11 | 0.15 | 2.58 | 1.84 | 2.22 | 0.20 | 0.08 | -0.01 | 1.658 | 0.668 | 52.80 | 11.7 |
| 7.9 | 2.71 | 2.41 | 2.54 | -0.03 | 0.10 | 0.18 | 2.74 | 1.94 | 2.46 | 0.17 | 0.06 | -0.03 | 1.739 | 0.684 | 54.76 | 12.7 |
| 8.0 | 2.75 | 2.46 | 2.45 | -0.03 | 0.09 | 0.21 | 2.87 | 2.10 | 2.96 | 0.09 | 0.00 | 0.09 | 1.765 | 0.749 | 60.74 | 13.9 |
| 8.1 | 2.67 | 2.40 | 2.03 | 0.02 | 0.20 | 0.13 | 3.03 | 2.18 | 3.02 | 0.08 | -0.06 | 0.18 | 1.731 | 0.793 | 65.09 | 14.4 |
| 8.2 | 2.61 | 2.42 | 1.88 | -0.02 | 0.31 | -0.05 | 3.14 | 2.12 | 2.76 | 0.14 | -0.01 | 0.17 | 1.708 | 0.782 | 65.03 | 14.2 |
| 8.3 | 2.61 | 2.75 | 2.11 | -0.10 | 0.42 | -0.07 | 3.24 | 2.12 | 2.52 | 0.06 | 0.01 | -0.03 | 1.748 | 0.752 | 63.25 | 14.0 |
| 8.4 | 2.75 | 3.16 | 2.62 | 0.00 | 0.71 | 0.06 | 3.54 | 2.74 | 2.80 | -0.07 | 0.20 | -0.16 | 1.871 | 0.809 | 68.91 | 16.1 |
| 8.5 | 2.54 | 2.76 | 2.62 | 0.19 | 0.77 | 0.46 | 4.41 | 3.75 | 3.82 | -0.03 | 0.87 | -0.04 | 1.927 | 1.036 | 89.24 | 20.0 |
| 8.6 | 1.20 | 1.47 | 1.25 | 0.31 | -0.07 | 0.22 | 4.86 | 4.39 | 4.56 | 0.24 | 1.36 | 0.58 | 1.746 | 1.319 | 114.94 | 24.2 |
| 8.7 | 0.12 | 0.01 | 0.08 | -0.06 | -0.78 | -0.22 | 3.92 | 3.32 | 3.46 | 0.51 | 0.76 | 0.29 | 1.349 | 1.322 | 116.57 | 25.3 |
| 8.8 | 0.29 | 0.21 | 0.28 | -0.30 | -0.64 | -0.09 | 2.85 | 2.01 | 2.61 | 0.20 | 0.19 | 0.17 | 1.176 | 1.059 | 94.47 | 20.0 |
| 8.9 | 0.76 | 0.85 | 0.48 | -0.22 | -0.43 | -0.15 | 2.77 | 1.55 | 2.21 | 0.06 | 0.07 | 0.23 | 1.220 | 0.890 | 80.32 | 14.9 |
| 9.0 | 0.62 | 1.27 | 0.76 | -0.16 | -0.33 | -0.27 | 2.89 | 1.64 | 2.01 | -0.02 | 0.03 | 0.17 | 1.272 | 0.856 | 78.13 | 13.9 |
| 9.1 | 0.31 | 1.27 | 0.90 | -0.09 | -0.29 | -0.26 | 2.54 | 1.71 | 1.94 | -0.02 | 0.01 | 0.00 | 1.235 | 0.837 | 77.16 | 13.8 |
| 9.2 | 0.50 | 1.29 | 1.05 | -0.04 | -0.25 | -0.20 | 2.07 | 1.53 | 1.88 | -0.03 | -0.05 | 0.02 | 1.225 | 0.744 | 69.42 | 11.6 |
| 9.3 | 0.76 | 1.55 | 1.14 | 0.00 | -0.16 | -0.24 | 2.01 | 1.42 | 1.91 | 0.04 | -0.08 | -0.04 | 1.279 | 0.696 | 65.61 | 10.4 |
| 9.4 | 0.81 | 1.74 | 1.13 | -0.03 | -0.09 | -0.19 | 1.99 | 1.53 | 1.88 | 0.07 | -0.05 | -0.08 | 1.305 | 0.690 | 65.70 | 10.4 |
| 9.5 | 0.81 | 1.85 | 1.22 | -0.05 | -0.08 | -0.19 | 1.89 | 1.66 | 1.85 | 0.08 | 0.01 | -0.08 | 1.325 | 0.679 | 65.40 | 10.3 |
| 9.6 | 0.92 | 1.82 | 1.18 | -0.11 | -0.13 | -0.18 | 1.72 | 1.88 | 1.90 | 0.06 | 0.01 | -0.14 | 1.334 | 0.687 | 66.81 | 10.3 |
| 9.7 | 1.10 | 1.58 | 1.16 | -0.08 | -0.11 | -0.15 | 1.71 | 1.86 | 1.76 | 0.00 | -0.05 | -0.17 | 1.317 | 0.674 | 66.31 | 9.7 |
| 9.8 | 1.13 | 1.62 | 1.30 | -0.04 | -0.04 | -0.13 | 1.72 | 1.64 | 1.71 | 0.04 | -0.04 | -0.21 | 1.325 | 0.638 | 63.36 | 8.9 |
| 9.9 | 1.23 | 1.82 | 1.34 | -0.07 | -0.04 | -0.05 | 1.65 | 1.64 | 1.77 | 0.06 | 0.02 | -0.26 | 1.359 | 0.621 | 62.27 | 8.7 |
| 10.0 | 1.37 | 1.91 | 1.32 | -0.11 | -0.09 | 0.06 | 1.71 | 1.83 | 1.75 | 0.03 | 0.02 | -0.23 | 1.391 | 0.634 | 64.30 | 9.2 |
| 10.1 | 1.34 | 1.72 | 1.38 | -0.10 | -0.08 | 0.09 | 1.77 | 1.94 | 1.72 | -0.03 | -0.05 | -0.13 | 1.381 | 0.655 | 67.06 | 9.5 |
| 10.2 | 1.39 | 1.71 | 1.41 | -0.02 | -0.01 | 0.08 | 1.72 | 1.76 | 1.75 | -0.05 | -0.05 | -0.12 | 1.379 | 0.632 | 65.35 | 9.0 |
| 10.3 | 1.47 | 1.87 | 1.44 | 0.00 | 0.00 | 0.09 | 1.82 | 1.85 | 1.72 | 0.02 | 0.00 | -0.07 | 1.413 | 0.636 | 66.38 | 9.3 |
| 10.4 | 1.35 | 1.75 | 1.50 | -0.04 | 0.00 | 0.08 | 1.85 | 1.96 | 1.77 | 0.05 | 0.02 | -0.02 | 1.404 | 0.663 | 69.85 | 9.7 |
| 10.5 | 1.40 | 1.76 | 1.48 | -0.08 | 0.00 | -0.01 | 1.68 | 1.86 | 1.79 | 0.05 | 0.05 | 0.03 | 1.397 | 0.636 | 67.67 | 9.2 |
| 10.6 | 1.60 | 1.87 | 1.54 | -0.11 | -0.02 | -0.06 | 1.70 | 1.99 | 1.84 | -0.01 | 0.09 | -0.06 | 1.442 | 0.639 | 68.60 | 9.5 |
| 10.7 | 1.74 | 1.74 | 1.44 | -0.08 | -0.10 | -0.01 | 1.84 | 2.11 | 1.93 | -0.04 | 0.08 | -0.11 | 1.448 | 0.677 | 73.37 | 10.2 |
| 10.8 | 1.75 | 1.69 | 1.40 | -0.05 | -0.09 | 0.03 | 2.08 | 2.05 | 1.83 | -0.06 | 0.00 | -0.11 | 1.443 | 0.688 | 75.28 | 10.4 |
| 10.9 | 1.56 | 1.77 | 1.46 | 0.01 | -0.04 | 0.07 | 2.18 | 2.12 | 1.83 | -0.05 | 0.02 | -0.08 | 1.447 | 0.707 | 78.08 | 10.8 |
| 11.0 | 1.52 | 1.59 | 1.46 | 0.06 | -0.10 | 0.06 | 2.15 | 2.32 | 1.87 | 0.01 | 0.03 | -0.02 | 1.436 | 0.735 | 81.99 | 11.3 |
| 11.1 | 1.49 | 1.39 | 1.43 | 0.02 | -0.08 | 0.02 | 2.20 | 2.16 | 1.86 | 0.13 | -0.04 | -0.01 | 1.407 | 0.739 | 83.09 | 11.2 |
| 11.2 | 1.45 | 1.45 | 1.46 | -0.12 | -0.04 | -0.03 | 2.30 | 2.05 | 1.82 | 0.10 | -0.01 | -0.04 | 1.409 | 0.730 | 82.83 | 11.1 |
| 11.3 | 1.23 | 1.52 | 1.51 | -0.12 | -0.04 | 0.01 | 2.35 | 2.09 | 1.86 | 0.00 | -0.01 | -0.11 | 1.406 | 0.746 | 85.40 | 11.4 |
| 11.4 | 1.16 | 1.48 | 1.56 | -0.10 | -0.05 | 0.05 | 2.11 | 2.18 | 1.87 | 0.01 | 0.00 | -0.09 | 1.394 | 0.736 | 85.08 | 11.2 |
| 11.5 | 1.34 | 1.39 | 1.65 | -0.14 | -0.07 | 0.05 | 2.16 | 2.25 | 2.00 | -0.03 | -0.03 | -0.10 | 1.423 | 0.751 | 87.56 | 11.6 |
| 12.0 | 1.15 | 1.22 | 1.14 | -0.02 | -0.02 | -0.03 | 2.58 | 2.11 | 2.40 | -0.13 | -0.05 | 0.13 | 1.381 | 0.857 | 104.24 | 13.7 |
| 12.5 | 0.64 | 1.02 | 1.05 | 0.03 | -0.03 | -0.11 | 2.20 | 2.05 | 2.31 | -0.02 | -0.02 | -0.06 | 1.279 | 0.855 | 108.29 | 13.8 |
| 13.0 | 0.40 | 0.78 | 0.63 | 0.04 | 0.02 | 0.05 | 1.92 | 1.91 | 2.20 | 0.02 | 0.03 | -0.14 | 1.163 | 0.865 | 114.00 | 14.4 |
| 13.5 | 0.39 | 0.58 | 0.52 | -0.02 | -0.04 | 0.09 | 1.63 | 1.88 | 1.93 | 0.06 | -0.01 | -0.09 | 1.089 | 0.831 | 113.77 | 13.9 |
| 14.0 | 0.55 | 0.70 | 0.39 | -0.03 | -0.03 | 0.08 | 1.51 | 1.51 | 1.59 | 0.00 | -0.05 | -0.04 | 1.044 | 0.737 | 104.52 | 11.6 |
| 14.5 | 0.51 | 0.74 | 0.43 | -0.01 | -0.03 | 0.09 | 1.48 | 1.44 | 1.44 | 0.06 | -0.01 | 0.00 | 1.029 | 0.706 | 103.79 | 11.0 |
| 15.0 | 0.50 | 0.77 | 0.44 | 0.01 | 0.03 | 0.10 | 1.46 | 1.53 | 1.31 | -0.02 | 0.02 | 0.01 | 1.027 | 0.698 | 106.10 | 10.8 |
| 15.5 | 0.41 | 0.65 | 0.43 | -0.06 | -0.01 | 0.09 | 1.33 | 1.50 | 1.29 | 0.02 | 0.01 | 0.06 | 0.989 | 0.694 | 109.07 | 11.0 |
| 16.0 | 0.52 | 0.56 | 0.67 | -0.02 | -0.04 | 0.05 | 1.28 | 1.51 | 1.13 | -0.07 | 0.04 | 0.11 | 1.004 | 0.651 | 105.59 | 9.6 |
| 16.5 | -0.10 | 0.03 | -0.21 | 0.05 | 0.14 | 0.06 | 1.91 | 1.80 | 1.44 | 0.05 | -0.08 | 0.03 | 0.903 | 0.952 | 159.21 | 20.4 |
| 17.0 | 0.22 | 0.26 | 0.31 | 0.00 | 0.11 | 0.01 | 1.12 | 1.18 | 1.08 | -0.03 | 0.04 | 0.02 | 0.841 | 0.669 | 115.27 | 12.4 |
| 17.5 | 0.34 | 0.35 | 0.38 | -0.01 | 0.01 | -0.01 | 1.00 | 1.10 | 0.98 | 0.00 | 0.03 | 0.04 | 0.850 | 0.605 | 107.32 | 10.3 |
| 18.0 | 0.37 | 0.31 | 0.35 | 0.04 | 0.06 | 0.01 | 0.92 | 1.04 | 0.94 | -0.02 | 0.03 | 0.02 | 0.828 | 0.585 | 106.71 | 10.1 |
| 18.5 | 0.36 | 0.32 | 0.36 | 0.02 | 0.02 | -0.02 | 0.93 | 0.95 | 0.87 | 0.03 | 0.07 | 0.02 | 0.814 | 0.562 | 105.33 | 9.7 |
| 19.0 | 0.40 | 0.42 | 0.39 | 0.01 | 0.04 | -0.01 | 0.85 | 0.88 | 0.82 | 0.02 | 0.07 | -0.01 | 0.819 | 0.519 | 99.89 | 8.5 |
| 19.5 | 0.43 | 0.43 | 0.39 | 0.03 | 0.01 | 0.02 | 0.77 | 0.90 | 0.81 | 0.03 | 0.11 | -0.03 | 0.820 | 0.504 | 99.65 | 8.1 |
| 20.0 | 0.35 | 0.37 | 0.39 | -0.02 | -0.05 | 0.01 | 0.82 | 0.90 | 0.76 | 0.06 | 0.09 | 0.02 | 0.799 | 0.518 | 104.95 | 8.8 |
| 20.5 | 0.36 | 0.34 | 0.40 | -0.01 | -0.09 | 0.02 | 0.73 | 0.81 | 0.67 | 0.03 | 0.04 | 0.04 | 0.770 | 0.478 | 99.30 | 8.4 |
| 21.0 | 0.43 | 0.34 | 0.43 | -0.04 | -0.08 | -0.02 | 0.68 | 0.72 | 0.64 | 0.02 | 0.01 | 0.03 | 0.771 | 0.441 | 93.76 | 7.5 |
| 21.5 | 0.30 | 0.33 | 0.43 | 0.00 | -0.05 | 0.00 | 0.73 | 0.69 | 0.61 | 0.01 | 0.00 | -0.03 | 0.748 | 0.452 | 98.58 | 8.3 |
| 22.0 | 0.38 | 0.38 | 0.51 | -0.02 | -0.04 | 0.00 | 0.54 | 0.60 | 0.60 | -0.01 | -0.03 | 0.02 | 0.756 | 0.384 | 85.69 | 6.5 |
| 22.5 | 0.40 | 0.38 | 0.42 | 0.00 | -0.03 | 0.00 | 0.54 | 0.53 | 0.57 | -0.02 | -0.01 | 0.01 | 0.735 | 0.373 | 84.96 | 6.7 |
| 23.0 | 0.43 | 0.46 | 0.49 | -0.01 | -0.02 | 0.01 | 0.49 | 0.50 | 0.52 | 0.01 | -0.02 | 0.01 | 0.755 | 0.334 | 77.97 | 5.4 |
| 23.5 | 0.45 | 0.49 | 0.52 | -0.01 | -0.02 | -0.01 | 0.49 | 0.56 | 0.56 | 0.00 | 0.00 | 0.01 | 0.779 | 0.342 | 81.43 | 5.1 |
| 24.0 | 0.46 | 0.43 | 0.46 | -0.01 | -0.02 | 0.00 | 0.45 | 0.50 | 0.50 | 0.00 | 0.00 | 0.00 | 0.746 | 0.324 | 78.82 | 5.4 |
| 24.5 | 0.49 | 0.45 | 0.49 | -0.01 | -0.03 | 0.02 | 0.46 | 0.51 | 0.47 | 0.00 | -0.01 | 0.01 | 0.762 | 0.317 | 78.76 | 4.9 |
| 25.0 | 0.47 | 0.44 | 0.51 | 0.00 | -0.01 | -0.01 | 0.45 | 0.45 | 0.48 | 0.00 | -0.01 | 0.01 | 0.753 | 0.305 | 77.25 | 4.9 |

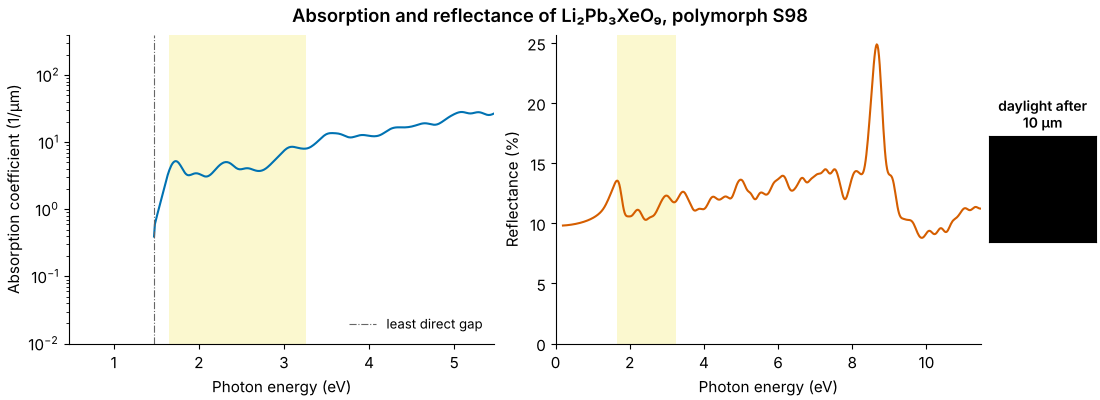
The absorption coefficient of the mean permittivity (left), and the reflectance face on as a mean over polarisations, smoothed by 0.05 eV (middle), moved up by 0.92 eV to HSE06's gap. Yellow marks the visible range. The square is the colour of daylight after 10 µm of the crystal, with no loss to reflection.

Daylight that has passed 10 µm of the crystal has the CIELAB coordinates L* 0, a* 0, b* 0, which is black. With no shift it has L* 0, a* 0, b* 0, which is black. Daylight and the eye are the CIE's standards, D65 and the observer of 1931.

These are the most prominent peaks of the mean ε₂ between bands below 11 eV, after smoothing by 0.1 eV. The shares are those of the transitions within 0.25 eV of each, by the shells on which they start and end.

| Energy (eV) | ε₂ | Largest shares |
| --- | --- | --- |
| 1.74 | 0.91 | O p → O p 77% |
| 7.46 | 2.70 | O p → O p 26%, O p → Pb p 24% and O p → Pb s 14% |
| 8.58 | 4.00 | O p → O p 42%, O p → Pb p 15% and O p → Pb s 8% |

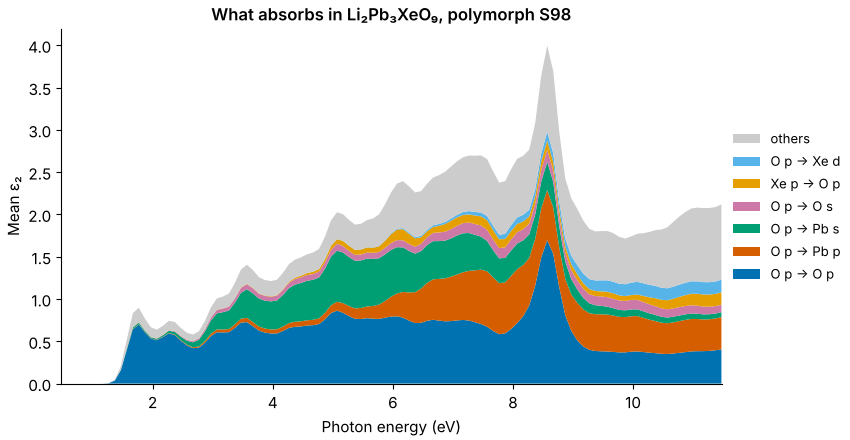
The mean ε₂, moved up by 0.92 eV to HSE06's gap, smoothed by 0.1 eV and split by the shells on which its transitions start and end. The shares are those at the coarser mesh's points, by the states' weights in the atoms' spheres.

#### Energy loss and films

A fast electron loses energy in proportion to −Im(1/ε), which peaks at a plasmon, where ε₁ passes through zero. A peak at which ε₁ stays far from zero comes from transitions between bands, and the main plasmon can lie above the range shown. Local fields, which are left out, move such peaks, and transitions above 30 eV count here only by their static part.

A free-standing film of thickness d passes the share |(1 − r²) e^(iδ) / (1 − r² e^(2iδ))|² of the light, with r = (√ε − 1)/(√ε + 1) and δ = 2π √ε d/λ. The table gives it in %, for the mean permittivity.

| Wavelength (nm) | 50 nm | 200 nm | 1000 nm |
| --- | --- | --- | --- |
| 193 | 12.5 | 0.0 | 0.0 |
| 248 | 22.8 | 0.4 | 0.0 |
| 355 | 37.7 | 5.8 | 0.0 |
| 405 | 44.7 | 15.3 | 0.0 |
| 486 | 56.5 | 33.5 | 1.4 |
| 589 | 60.6 | 39.8 | 3.6 |
| 656 | 62.5 | 43.0 | 3.2 |
| 1064 | 85.9 | 78.0 | 75.5 |
| 1550 | 93.1 | 66.5 | 66.5 |
| 2500 | 97.3 | 75.1 | 67.4 |

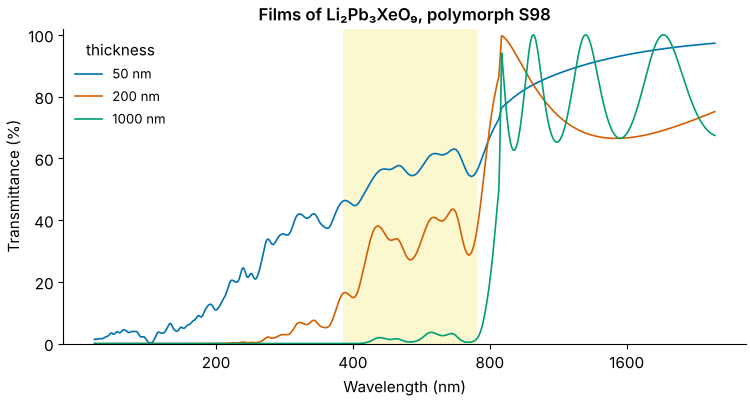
The transmittance of free-standing films of fine grains, with their interference fringes, moved up by 0.92 eV to HSE06's gap. Yellow marks the visible range.

#### Refractive index

Under the gap the principal indices are the roots of the tensor's eigenvalues, and the birefringence is the greatest less the least. The lattice's part, which lowers the index in the infrared, is left out.

| Wavelength (nm) | Least | Middle | Greatest | Mean | Birefringence |
| --- | --- | --- | --- | --- | --- |
| 1064 | 1.932 | 1.948 | 2.052 | 1.977 | 0.120 |
| 1550 | 1.905 | 1.916 | 1.989 | 1.936 | 0.084 |
| 2500 | 1.892 | 1.903 | 1.965 | 1.920 | 0.074 |
| 5000 | 1.886 | 1.898 | 1.956 | 1.913 | 0.070 |

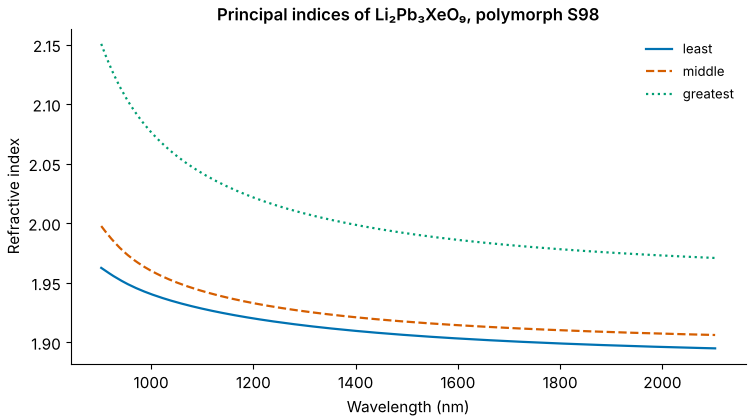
The three principal refractive indices where the crystal doesn't absorb by direct transitions, moved up by 0.92 eV to HSE06's gap. The lattice's part is left out.

Up to 1.11 eV the mean permittivity fits Sellmeier's form n² = 3.0974 + 0.5561 λ²/(λ² − 0.35673), with λ in µm, and misses by 2.6e-04 as a root mean square. From it come the group index, n − λ dn/dλ, and the dispersion of the group velocity, λ³/(2πc²) d²n/dλ². The lattice's part, which turns the dispersion negative in the infrared, is left out.

| Wavelength (nm) | Index | Group index | Dispersion (fs²/mm) |
| --- | --- | --- | --- |
| 1550 | 1.937 | 1.995 | 592 |
| 2500 | 1.920 | 1.939 | 266 |

#### As a solar absorber

A film of thickness d with a mirror behind it absorbs the share 1 − exp(−2αd) of each energy in the standard spectrum AM1.5G (ASTM G173, 1000 W/m²), which gives its short-circuit current J. Its dark current is taken as the emission of a perfect absorber with its gap of 1.4678 eV, without spin–orbit coupling, at 300 K: J₀ = 2πq (kT)³ (x² + 2x + 2) exp(−x)/(h³c²) = 2.01e-19 mA/cm², with q the electron's charge and x the gap over kT. So a weak edge lowers the current, and isn't allowed to raise the open-circuit voltage, V = kT ln(J/J₀ + 1)/q. The efficiency is the greatest power on the diode's curve, J × V × the fill factor, over the sunlight's. All the sunlight above the gap would give 30.2 mA/cm² and 32.5%, which is Shockley and Queisser's limit. Defects, reflection and transport are left out.

| Thickness (nm) | J (mA/cm²) | Share of the light above the gap (%) | V (V) | Fill factor | Efficiency (%) |
| --- | --- | --- | --- | --- | --- |
| 50 | 9.40 | 31 | 1.171 | 0.896 | 9.9 |
| 100 | 15.41 | 51 | 1.184 | 0.897 | 16.4 |
| 200 | 22.10 | 73 | 1.193 | 0.897 | 23.6 |
| 500 | 27.87 | 92 | 1.199 | 0.898 | 30.0 |
| 1000 | 29.30 | 97 | 1.200 | 0.898 | 31.6 |
| 2000 | 29.78 | 99 | 1.201 | 0.898 | 32.1 |
| 5000 | 29.91 | 99 | 1.201 | 0.898 | 32.2 |

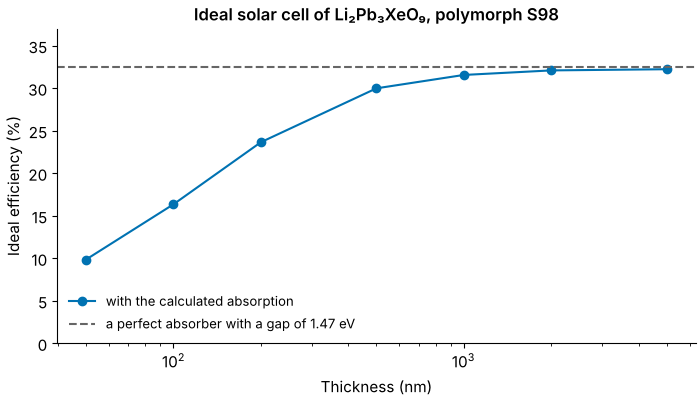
An ideal solar cell's efficiency against the film's thickness, with two passes of the light and a perfect absorber's dark current.

#### Error bars

Each value was found again from the coarser mesh's spectrum, and with the gap raised by its own error bar. Its error bar is the root of the sum of the two changes' squares. That covers the sampling of the Brillouin zone alone, and not along a₃, where both meshes have the same count. The last column has each value with r²SCAN+rVV10's own gap, and so shows how much it hangs on the functional. Neither covers excitons, local fields or the lattice's motion.

|  | Finer mesh | Coarser mesh | Gap raised by its error bar | ± | With no shift |
| --- | --- | --- | --- | --- | --- |
| Mean electronic permittivity after the shift | 3.653 | 3.701 | 3.651 | 0.048 | 4.270 |
| Least principal permittivity | 3.550 | 3.571 | 3.549 | 0.021 | 4.058 |
| Greatest principal permittivity | 3.814 | 3.890 | 3.812 | 0.076 | 4.613 |
| Mean index at 1064 nm | 1.9773 | 1.9977 | 1.9765 | 0.0204 | – |
| Birefringence at 1064 nm without local fields | 0.1200 | 0.1570 | 0.1194 | 0.0369 | – |
| Energy at which absorption first reaches 1 per µm (eV) | 1.527 | 1.490 | 1.530 | 0.037 | 0.685 |
| Absorption 0.5 eV above the least direct gap (1/µm) | 3.44 | 3.27 | 3.45 | 0.17 | 1.77 |
| Absorption 1 eV above the least direct gap (1/µm) | 3.96 | 4.97 | 3.97 | 1.01 | 2.41 |
| Ideal solar efficiency of a 500 nm film (%) | 29.98 | 30.82 | 29.95 | 0.83 | 14.53 |
| Ideal solar efficiency of a 2 µm film (%) | 32.09 | 32.20 | 32.03 | 0.12 | 16.60 |
| Solar limit of a perfect absorber with the same gap (%) | 32.50 | 32.50 | 32.45 | 0.05 | 17.01 |
| Reflectance at 589 nm (%) | 10.77 | 11.62 | 10.74 | 0.86 | 12.99 |

The error bar of HSE06's gaps is the 0.0035 eV between its two meshes, and covers the mesh alone.

#### Limits

The run with spin–orbit coupling gave no result, because the electrons didn't settle.

The shift rests on HSE06. Another hybrid can give another gap, which the error bars don't cover.

Local fields differ between the axes, so they can change the birefringence by far more than its error bar here. A self-consistent response to a field includes them, and this spectrum doesn't.

Gaussians at a few k-points give the absorption just above the edge as separate bumps, and what they spill under the least direct gap is cut from ε₂ but kept in ε₁. So the onset and any thin film's efficiency are rough.

Transitions within an open shell (d–d or f–f), which are weak but can set a crystal's colour, aren't described by independent electrons. Nor are the multiplets and the pull of a hole left in such a shell, so an edge that starts on one is rough.



Further known sources of error: the limited number of empty bands; the electrons' incomplete convergence.

## Carrier masses of Li2Pb3XeO9 (S98)

The bands are VASP's, in r²SCAN, with a Hubbard U where the polymorph has one.

The values are those of state S98, which stands for the polymorph.

### The bands

The cell, in Å, is the one relaxed in r²SCAN+rVV10, with 60 atoms. Tensors below are in its Cartesian frame, directions in square brackets are the nearest short multiples of its vectors, within 8°, and k-points are fractions of its reciprocal vectors.

```
    6.8258    -0.0011    -0.0236
   -0.0441     9.8968    -0.0124
   -0.5322    -1.2374    16.6485
```

The density was found in r²SCAN without spin–orbit coupling, in VASP, with plane waves to 500 eV on a 4×3×2 mesh. rVV10, which serves the forces, is left out. No Hubbard term is added. The moments were started parallel, which needn't be the lowest order, and the cell ended with 12.0 μB. That state is kept at every temperature. That parts the two spins' edges by 19 meV for holes and 1054 meV for electrons. Once heat disorders the moments both spins would count alike, which can double a band's effective density of states and add up to (k/e) ln 2 to the size of its Seebeck coefficient.

VASP printed these iterations, with the energy, its change and the residuals:

```
       N       E                     dE             d eps       ncg     rms          rms(c)
DAV:   1     0.844122156548E+04    0.84412E+04   -0.20936E+05 22440   0.205E+03
DAV:   2     0.151630333158E+04   -0.69249E+04   -0.64040E+04 19530   0.845E+02
DAV:   3    -0.712324862449E+03   -0.22286E+04   -0.20655E+04 22335   0.496E+02
DAV:   4    -0.123933461199E+04   -0.52701E+03   -0.51170E+03 30765   0.288E+02
DAV:   5    -0.126861374402E+04   -0.29279E+02   -0.28407E+02 30540   0.741E+01
DAV:   6    -0.126983667059E+04   -0.12229E+01   -0.12075E+01 31350   0.158E+01    0.503E+01
DAV:   7    -0.108665989726E+04    0.18318E+03   -0.98924E+01 28170   0.627E+01    0.346E+01
DAV:   8    -0.107786286817E+04    0.87970E+01   -0.61822E+01 31005   0.240E+01    0.259E+01
DAV:   9    -0.107484672166E+04    0.30161E+01   -0.45468E+01 31860   0.150E+01    0.223E+01
DAV:  10    -0.107441653757E+04    0.43018E+00   -0.13191E+01 31125   0.670E+00    0.190E+01
DAV:  11    -0.107514475021E+04   -0.72821E+00   -0.86050E-01 29085   0.371E+00    0.147E+01
DAV:  12    -0.107358259738E+04    0.15622E+01   -0.59823E+00 27165   0.109E+01    0.715E+00
DAV:  13    -0.107451884356E+04   -0.93625E+00   -0.18402E+00 29055   0.514E+00    0.224E+00
DAV:  14    -0.107445560854E+04    0.63235E-01   -0.35467E-01 28845   0.280E+00    0.164E+00
DAV:  15    -0.107438418981E+04    0.71419E-01   -0.15720E-01 29985   0.231E+00    0.133E+00
DAV:  16    -0.107432231346E+04    0.61876E-01   -0.50906E-02 28950   0.146E+00    0.906E-01
DAV:  17    -0.107427701281E+04    0.45301E-01   -0.48485E-02 29160   0.149E+00    0.456E-01
DAV:  18    -0.107425602471E+04    0.20988E-01   -0.36465E-02 30360   0.101E+00    0.395E-01
DAV:  19    -0.107424443447E+04    0.11590E-01   -0.13378E-02 29490   0.734E-01    0.214E-01
DAV:  20    -0.107424026077E+04    0.41737E-02   -0.91530E-03 28110   0.472E-01    0.118E-01
DAV:  21    -0.107423949122E+04    0.76955E-03   -0.30613E-03 26445   0.242E-01    0.904E-02
DAV:  22    -0.107423908040E+04    0.41082E-03   -0.90454E-04 21645   0.137E-01    0.503E-02
DAV:  23    -0.107423903324E+04    0.47158E-04   -0.50598E-04 20820   0.912E-02    0.305E-02
DAV:  24    -0.107423903428E+04   -0.10356E-05   -0.17487E-04 16095   0.618E-02    0.178E-02
DAV:  25    -0.107423903975E+04   -0.54733E-05   -0.82212E-05 13170   0.494E-02
   1 F= -.10742390E+04 E0= -.10742390E+04  d E =-.109091E-22  mag=    11.9997
```

Transport needs the bands' slopes within a few kT of each edge, which a uniform mesh smooths over where a valley is narrow. So the levels were found on a 6×4×4 mesh. No band bends sharply enough near an edge to need a finer spacing there. The mesh has 52 distinct k-points. 56 valence and 13 conduction levels come within 1.2 eV of the edges, and BoltzTraP2 fitted each by a Fourier series that reaches 123 Å in real space. The density, the levels and the fit took 10186 s on 60 CPUs (AMD EPYC).

These are the levels in eV that VASP returned at those k-points, beginning with the nearest to either edge. V1 is the highest valence level and C1 the lowest conduction level.

| k | V3 | V2 | V1 | C1 | C2 | C3 |
| --- | --- | --- | --- | --- | --- | --- |
| (0.5, 0, 0) | −0.0845 | 0.0035 | 0.0491 | 0.5679 | 0.6135 | 0.7599 |
| (0, 0, 0) | −0.0179 | 0.0301 | 0.0437 | 0.5135 | 0.6617 | 0.7739 |
| (0.5, 0, 0.25) | −0.0842 | 0.0030 | 0.0487 | 0.5680 | 0.6135 | 0.7600 |
| (0.5, 0, 0.5) | −0.0839 | 0.0025 | 0.0484 | 0.5683 | 0.6135 | 0.7600 |
| (0, 0, 0.25) | −0.0177 | 0.0300 | 0.0425 | 0.5158 | 0.6621 | 0.7732 |
| (0, 0, 0.5) | −0.0175 | 0.0299 | 0.0414 | 0.5182 | 0.6626 | 0.7724 |
| (0.333, 0, 0) | −0.0613 | −0.0075 | 0.0361 | 0.5585 | 0.6263 | 0.7555 |
| (0.333, 0, 0.25) | −0.0611 | −0.0071 | 0.0355 | 0.5589 | 0.6261 | 0.7555 |
| (0.333, 0, −0.25) | −0.0603 | −0.0088 | 0.0353 | 0.5591 | 0.6265 | 0.7554 |
| (0.333, 0, 0.5) | −0.0603 | −0.0084 | 0.0347 | 0.5595 | 0.6263 | 0.7554 |
| (0.167, 0, 0) | −0.0297 | 0.0126 | 0.0336 | 0.5320 | 0.6509 | 0.7582 |
| (0, 0.25, 0) | −0.0567 | 0.0052 | 0.0223 | 0.5294 | 0.6557 | 0.7845 |
| (0.167, 0, 0.25) | −0.0295 | 0.0129 | 0.0324 | 0.5336 | 0.6512 | 0.7578 |
| (0.167, 0, −0.25) | −0.0291 | 0.0118 | 0.0324 | 0.5336 | 0.6514 | 0.7578 |
| (0, 0.25, −0.25) | −0.0571 | 0.0041 | 0.0229 | 0.5306 | 0.6556 | 0.7851 |
| (0.5, 0.25, 0) | −0.0755 | −0.0062 | 0.0316 | 0.5673 | 0.6121 | 0.7486 |
| (0.5, 0.25, −0.25) | −0.0756 | −0.0065 | 0.0314 | 0.5675 | 0.6121 | 0.7487 |
| (0.167, 0, 0.5) | −0.0288 | 0.0122 | 0.0313 | 0.5352 | 0.6517 | 0.7574 |
| (0, 0.25, 0.25) | −0.0563 | 0.0055 | 0.0209 | 0.5314 | 0.6561 | 0.7842 |
| (0.5, 0.25, 0.25) | −0.0753 | −0.0066 | 0.0311 | 0.5674 | 0.6120 | 0.7486 |
| (0.5, 0.25, 0.5) | −0.0754 | −0.0068 | 0.0310 | 0.5676 | 0.6120 | 0.7488 |
| (0, 0.25, 0.5) | −0.0569 | 0.0044 | 0.0214 | 0.5325 | 0.6559 | 0.7847 |
| (0.333, −0.25, 0) | −0.0499 | −0.0098 | 0.0283 | 0.5600 | 0.6229 | 0.7492 |
| (0.333, −0.25, 0.25) | −0.0504 | −0.0090 | 0.0283 | 0.5603 | 0.6227 | 0.7492 |
| (0.333, −0.25, 0.5) | −0.0495 | −0.0092 | 0.0273 | 0.5608 | 0.6228 | 0.7492 |
| (0.333, −0.25, −0.25) | −0.0491 | −0.0100 | 0.0272 | 0.5604 | 0.6229 | 0.7491 |
| (0.167, −0.25, 0.25) | −0.0417 | 0.0035 | 0.0241 | 0.5420 | 0.6433 | 0.7669 |
| (0.167, −0.25, 0) | −0.0409 | 0.0035 | 0.0236 | 0.5411 | 0.6435 | 0.7666 |
| (0.167, −0.25, 0.5) | −0.0411 | 0.0041 | 0.0226 | 0.5434 | 0.6435 | 0.7666 |
| (0.167, −0.25, −0.25) | −0.0403 | 0.0040 | 0.0221 | 0.5425 | 0.6437 | 0.7663 |
| (0, 0.5, 0) | −0.0923 | −0.0146 | 0.0059 | 0.5408 | 0.6500 | 0.7991 |
| (0.167, 0.25, 0) | −0.0576 | 0.0010 | 0.0162 | 0.5409 | 0.6449 | 0.7674 |
| (0, 0.5, 0.25) | −0.0936 | −0.0156 | 0.0065 | 0.5417 | 0.6499 | 0.7995 |
| (0.167, 0.25, −0.25) | −0.0578 | 0.0000 | 0.0165 | 0.5417 | 0.6450 | 0.7676 |
| (0.167, 0.25, 0.25) | −0.0573 | 0.0006 | 0.0149 | 0.5421 | 0.6451 | 0.7674 |
| (0, 0.5, 0.5) | −0.0948 | −0.0166 | 0.0070 | 0.5426 | 0.6499 | 0.8000 |
| (0.167, 0.25, 0.5) | −0.0574 | −0.0005 | 0.0153 | 0.5429 | 0.6452 | 0.7676 |
| (0.167, 0.5, 0) | −0.0688 | −0.0089 | 0.0068 | 0.5475 | 0.6382 | 0.7754 |
| (0.167, 0.5, 0.25) | −0.0700 | −0.0098 | 0.0074 | 0.5481 | 0.6382 | 0.7756 |
| (0.167, 0.5, −0.25) | −0.0693 | −0.0088 | 0.0069 | 0.5481 | 0.6381 | 0.7755 |
| (0.167, 0.5, 0.5) | −0.0704 | −0.0097 | 0.0075 | 0.5488 | 0.6381 | 0.7758 |
| (0.5, 0.5, 0) | −0.0639 | −0.0166 | 0.0130 | 0.5669 | 0.6104 | 0.7390 |
| (0.5, 0.5, 0.25) | −0.0640 | −0.0167 | 0.0129 | 0.5670 | 0.6105 | 0.7390 |
| (0.5, 0.5, 0.5) | −0.0641 | −0.0167 | 0.0129 | 0.5672 | 0.6105 | 0.7391 |
| (0.333, 0.25, 0) | −0.0576 | −0.0183 | 0.0113 | 0.5594 | 0.6215 | 0.7549 |
| (0.333, 0.25, −0.25) | −0.0569 | −0.0189 | 0.0111 | 0.5598 | 0.6216 | 0.7549 |
| (0.333, 0.25, 0.25) | −0.0576 | −0.0186 | 0.0107 | 0.5599 | 0.6214 | 0.7551 |
| (0.333, 0.25, 0.5) | −0.0569 | −0.0192 | 0.0105 | 0.5602 | 0.6215 | 0.7551 |
| (0.333, 0.5, 0.25) | −0.0478 | −0.0190 | 0.0039 | 0.5610 | 0.6182 | 0.7492 |
| (0.333, 0.5, 0) | −0.0473 | −0.0191 | 0.0037 | 0.5608 | 0.6182 | 0.7491 |
| (0.333, 0.5, 0.5) | −0.0474 | −0.0185 | 0.0036 | 0.5613 | 0.6183 | 0.7492 |
| (0.333, 0.5, −0.25) | −0.0469 | −0.0186 | 0.0034 | 0.5609 | 0.6182 | 0.7490 |

BoltzTraP2 returned 0.0491 eV for the valence band's top and 0.5135 eV for the conduction band's bottom. Their difference is a gap of 0.464 eV, against 0.484 eV in the run that relaxed the cell, which had rVV10 and other settings. The gap is left as it is, with no hybrid's correction.

A series can swing between its points, so 32 further k-points beside the edges were calculated and kept out of the fit:

| k | V1 calculated | V1 fitted | C1 calculated | C1 fitted |
| --- | --- | --- | --- | --- |
| (0.012, −0.007, 0.011) | 0.0437 | 0.0436 | 0.5136 | 0.5137 |
| (0.009, 0.039, −0.028) | 0.0430 | 0.0429 | 0.5141 | 0.5142 |
| (−0.032, 0.024, 0.071) | 0.0429 | 0.0427 | 0.5147 | 0.5149 |
| (−0.059, 0.102, −0.057) | 0.0386 | 0.0380 | 0.5195 | 0.5199 |
| (0.012, −0.007, 0.261) | 0.0424 | 0.0424 | 0.5161 | 0.5161 |
| (0.009, 0.039, 0.222) | 0.0418 | 0.0417 | 0.5161 | 0.5161 |
| (−0.032, 0.024, 0.321) | 0.0413 | 0.0411 | 0.5179 | 0.5179 |
| (−0.059, 0.102, 0.193) | 0.0373 | 0.0367 | 0.5211 | 0.5213 |
| (0.012, −0.007, −0.489) | 0.0413 | 0.0413 | 0.5183 | 0.5183 |
| (0.009, 0.039, 0.472) | 0.0407 | 0.0406 | 0.5187 | 0.5187 |
| (−0.032, 0.024, −0.429) | 0.0409 | 0.0407 | 0.5189 | 0.5189 |
| (−0.059, 0.102, 0.443) | 0.0362 | 0.0358 | 0.5237 | 0.5237 |
| (0.012, 0.243, 0.011) | 0.0229 | 0.0229 | 0.5289 | 0.5289 |
| (0.009, 0.289, −0.028) | 0.0178 | 0.0181 | 0.5326 | 0.5325 |
| (−0.032, 0.274, 0.071) | 0.0196 | 0.0196 | 0.5322 | 0.5321 |
| (−0.059, 0.352, −0.057) | 0.0133 | 0.0135 | 0.5380 | 0.5378 |
| (0.012, 0.243, −0.239) | 0.0235 | 0.0235 | 0.5300 | 0.5300 |
| (0.009, 0.289, −0.278) | 0.0184 | 0.0186 | 0.5339 | 0.5338 |
| (−0.032, 0.274, −0.179) | 0.0209 | 0.0208 | 0.5324 | 0.5324 |
| (−0.059, 0.352, −0.307) | 0.0139 | 0.0141 | 0.5392 | 0.5391 |
| (−0.488, −0.007, 0.011) | 0.0490 | 0.0489 | 0.5679 | 0.5679 |
| (−0.491, 0.039, −0.028) | 0.0487 | 0.0487 | 0.5679 | 0.5679 |
| (0.468, 0.024, 0.071) | 0.0479 | 0.0478 | 0.5675 | 0.5675 |
| (0.441, 0.102, −0.057) | 0.0412 | 0.0407 | 0.5666 | 0.5666 |
| (−0.488, −0.007, 0.261) | 0.0486 | 0.0485 | 0.5680 | 0.5680 |
| (−0.491, 0.039, 0.222) | 0.0483 | 0.0483 | 0.5680 | 0.5679 |
| (0.468, 0.024, 0.321) | 0.0474 | 0.0473 | 0.5678 | 0.5678 |
| (0.441, 0.102, 0.193) | 0.0409 | 0.0404 | 0.5668 | 0.5667 |
| (−0.488, −0.007, −0.489) | 0.0483 | 0.0482 | 0.5682 | 0.5683 |
| (−0.491, 0.039, 0.472) | 0.0480 | 0.0479 | 0.5682 | 0.5682 |
| (0.468, 0.024, −0.429) | 0.0473 | 0.0471 | 0.5679 | 0.5679 |
| (0.441, 0.102, 0.443) | 0.0405 | 0.0400 | 0.5671 | 0.5670 |

Over all the bands, weighted by how near each level is to its edge, the root mean square miss is 1.0 meV. The series doesn't overshoot the calculated edges.

### Valleys and band edges

A valley is a minimum of a band's distance from the gap. Minima with a barrier of under 15 meV between them count as one valley, which is placed at a point of symmetry if it holds one, and its depth is that of its lowest point. These lie within 0.3 eV of their edge. Copies are those that symmetry makes, less any that are joined in that way, and more copies or bands hold more carriers at the same energy. Each band here holds one electron to a cell, since the two spins are counted apart.

| Carriers | k | Depth (eV) | Copies | Bands |
| --- | --- | --- | --- | --- |
| holes | (0.5, 0, 0) | 0.000 | 1 | 1 |
| holes | (0, 0, 0) | 0.019 | 1 | 1 |
| holes | (0, 0, 0.5) | 0.067 | 1 | 1 |
| holes | (0, 0, 0) | 0.095 | 1 | 1 |
| holes | (0, 0, 0) | 0.199 | 1 | 1 |
| holes | (0, 0, 0.5) | 0.212 | 1 | 1 |
| holes | (0, 0, 0.5) | 0.239 | 1 | 1 |
| holes | (0, 0, 0) | 0.239 | 1 | 1 |
| holes | (0.5, 0.5, 0.5) | 0.296 | 1 | 1 |
| electrons | (0, 0, 0) | 0.000 | 1 | 1 |
| electrons | (0.5, 0.5, 0) | 0.097 | 1 | 1 |
| electrons | (0.5, 0.5, 0) | 0.225 | 1 | 1 |

The highest valence band is 0.05 eV wide among the calculated points, and the lowest conduction band 0.05 eV.

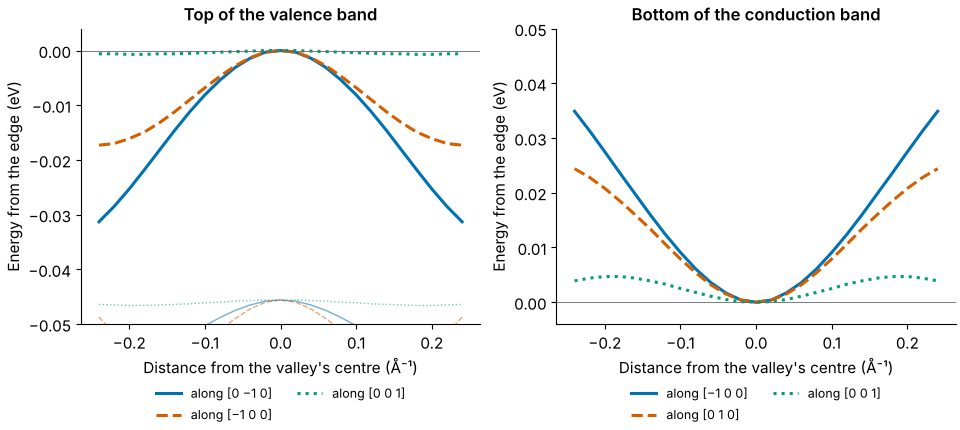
The interpolated bands of Li2Pb3XeO9 (S98) near each edge, in r²SCAN, along the three principal axes of that side's conductivity. Thick lines are the band at the edge, and thin ones any of the next three that come into view. The two panels have their own scales.

The band at the holes' edge, in eV from that edge, through k = (0.5, 0, 0):

| Distance (Å⁻¹) | Along [0 −1 0] | Along [−1 0 0] | Along [0 0 1] |
| --- | --- | --- | --- |
| −0.24 | −0.0313 | −0.0173 | −0.0006 |
| −0.22 | −0.0285 | −0.0170 | −0.0006 |
| −0.20 | −0.0253 | −0.0161 | −0.0007 |
| −0.18 | −0.0218 | −0.0149 | −0.0007 |
| −0.16 | −0.0182 | −0.0132 | −0.0006 |
| −0.14 | −0.0146 | −0.0112 | −0.0006 |
| −0.12 | −0.0112 | −0.0090 | −0.0005 |
| −0.10 | −0.0081 | −0.0068 | −0.0004 |
| −0.08 | −0.0054 | −0.0047 | −0.0003 |
| −0.06 | −0.0031 | −0.0028 | −0.0002 |
| −0.04 | −0.0014 | −0.0013 | −0.0001 |
| −0.02 | −0.0003 | −0.0003 | 0.0000 |
| 0.00 | 0.0000 | 0.0000 | 0.0000 |
| 0.02 | −0.0003 | −0.0003 | 0.0000 |
| 0.04 | −0.0014 | −0.0013 | −0.0001 |
| 0.06 | −0.0031 | −0.0028 | −0.0002 |
| 0.08 | −0.0054 | −0.0047 | −0.0003 |
| 0.10 | −0.0081 | −0.0068 | −0.0004 |
| 0.12 | −0.0112 | −0.0090 | −0.0005 |
| 0.14 | −0.0146 | −0.0112 | −0.0006 |
| 0.16 | −0.0182 | −0.0132 | −0.0006 |
| 0.18 | −0.0218 | −0.0149 | −0.0007 |
| 0.20 | −0.0253 | −0.0161 | −0.0007 |
| 0.22 | −0.0285 | −0.0170 | −0.0006 |
| 0.24 | −0.0313 | −0.0173 | −0.0006 |

Its rise is its mean move away from the gap at ±0.04 Å⁻¹, and a parabola has m/mₑ = 3.81 eV Å² × k² over that rise. These masses are the fitted series' at this one point, and the next section's average over all the warm carriers.

| Along | Rise (meV) | Mass (mₑ) |
| --- | --- | --- |
| [0 −1 0] | 1.40 | 4.4 |
| [−1 0 0] | 1.30 | 4.7 |
| [0 0 1] | 0.10 | flat |

The band at the electrons' edge, in eV from that edge, through k = (0, 0, 0):

| Distance (Å⁻¹) | Along [−1 0 0] | Along [0 1 0] | Along [0 0 1] |
| --- | --- | --- | --- |
| −0.24 | 0.0349 | 0.0244 | 0.0039 |
| −0.22 | 0.0313 | 0.0228 | 0.0044 |
| −0.20 | 0.0275 | 0.0208 | 0.0047 |
| −0.18 | 0.0236 | 0.0185 | 0.0047 |
| −0.16 | 0.0198 | 0.0160 | 0.0044 |
| −0.14 | 0.0160 | 0.0134 | 0.0039 |
| −0.12 | 0.0124 | 0.0106 | 0.0033 |
| −0.10 | 0.0091 | 0.0079 | 0.0025 |
| −0.08 | 0.0061 | 0.0054 | 0.0018 |
| −0.06 | 0.0036 | 0.0032 | 0.0011 |
| −0.04 | 0.0017 | 0.0015 | 0.0005 |
| −0.02 | 0.0004 | 0.0004 | 0.0001 |
| 0.00 | 0.0000 | 0.0000 | 0.0000 |
| 0.02 | 0.0004 | 0.0004 | 0.0001 |
| 0.04 | 0.0017 | 0.0015 | 0.0005 |
| 0.06 | 0.0036 | 0.0032 | 0.0011 |
| 0.08 | 0.0061 | 0.0054 | 0.0018 |
| 0.10 | 0.0091 | 0.0079 | 0.0025 |
| 0.12 | 0.0124 | 0.0106 | 0.0033 |
| 0.14 | 0.0160 | 0.0134 | 0.0039 |
| 0.16 | 0.0198 | 0.0160 | 0.0044 |
| 0.18 | 0.0236 | 0.0185 | 0.0047 |
| 0.20 | 0.0275 | 0.0208 | 0.0047 |
| 0.22 | 0.0313 | 0.0228 | 0.0044 |
| 0.24 | 0.0349 | 0.0244 | 0.0039 |

Its rises and masses are found in the same way. A rise that is smaller than the fit's miss gives only a rough mass.

| Along | Rise (meV) | Mass (mₑ) |
| --- | --- | --- |
| [−1 0 0] | 1.70 | 3.6 |
| [0 1 0] | 1.50 | 4.1 |
| [0 0 1] | 0.50 | 12 |

### Effective masses

The mass that counts for conduction averages over every valley and band that the carriers occupy. With one time τ between collisions, σ = ne²τ/m, so the calculated σ/τ and n give the tensor 1/m without any knowledge of τ.

For holes at 300 K, BoltzTraP2 returned these densities and conductivities, with σ/τ in 10¹⁶ S/(m s):

| Fermi level into the band (eV) | Holes per cm³ | xx | xy | xz | yy | yz | zz |
| --- | --- | --- | --- | --- | --- | --- | --- |
| −0.280 | 1.00×10¹⁶ | 0.0009 | 0.0000 | 0.0000 | 0.0018 | 0.0000 | 0.0000 |
| −0.260 | 2.17×10¹⁶ | 0.0019 | −0.0001 | 0.0000 | 0.0040 | 0.0000 | 0.0000 |
| −0.240 | 4.70×10¹⁶ | 0.0041 | −0.0002 | 0.0000 | 0.0086 | 0.0000 | 0.0000 |
| −0.220 | 1.02×10¹⁷ | 0.0088 | −0.0004 | 0.0000 | 0.0186 | 0.0000 | 0.0001 |
| −0.200 | 2.21×10¹⁷ | 0.0192 | −0.0008 | −0.0001 | 0.0402 | 0.0000 | 0.0002 |
| −0.180 | 4.79×10¹⁷ | 0.0415 | −0.0017 | −0.0001 | 0.0872 | 0.0000 | 0.0005 |
| −0.160 | 1.04×10¹⁸ | 0.0899 | −0.0037 | −0.0003 | 0.1889 | 0.0001 | 0.0011 |
| −0.140 | 2.25×10¹⁸ | 0.1945 | −0.0079 | −0.0006 | 0.4087 | 0.0002 | 0.0023 |
| −0.120 | 4.86×10¹⁸ | 0.4202 | −0.0168 | −0.0013 | 0.8827 | 0.0005 | 0.0049 |
| −0.100 | 1.05×10¹⁹ | 0.9039 | −0.0349 | −0.0029 | 1.8980 | 0.0010 | 0.0106 |
| −0.080 | 2.25×10¹⁹ | 1.9276 | −0.0689 | −0.0061 | 4.0436 | 0.0021 | 0.0224 |
| −0.060 | 4.79×10¹⁹ | 4.0374 | −0.1206 | −0.0127 | 8.4505 | 0.0041 | 0.0465 |
| −0.040 | 9.97×10¹⁹ | 8.1625 | −0.1463 | −0.0257 | 16.9911 | 0.0076 | 0.0922 |

Between those rows, the 1.2×10¹⁷ holes per cm³ of a net doping of 10¹⁷ have this σ/τ, in the same unit:

```
    0.010218    -0.000419    -0.000032
   -0.000419     0.021471     0.000011
   -0.000032     0.000011     0.000120
```

Dividing by ne²/mₑ = 0.3322, also in that unit, gives 1/m in 1/mₑ:

```
    0.03076    -0.00126    -0.00010
   -0.00126     0.06464     0.00003
   -0.00010     0.00003     0.00036
```

Its principal masses are 15 along [0 1 0], over 30 along [1 0 0] and over 30 along [0 0 1]. The conductivity mass of grains side by side is their harmonic mean, 31.3 mₑ, which says only that the band is flat and its carriers are localised. The Fermi level lies 0.216 eV from the edge, inside the gap, where one parabolic band of free electrons would hold 5.84×10¹⁵ per cm³. The density-of-states mass is therefore (1.18×10¹⁷/5.84×10¹⁵)^(2/3) = 7.41 mₑ.

With four different tenths of the k-points left out of the fit, though never the two at the edges, the conductivity mass is 31.40, 31.44, 31.18 and 31.49. Its largest change, 0.17 mₑ, is taken as the error from the sampling.

For electrons at 300 K, BoltzTraP2 returned these densities and conductivities, with σ/τ in 10¹⁶ S/(m s):

| Fermi level into the band (eV) | Electrons per cm³ | xx | xy | xz | yy | yz | zz |
| --- | --- | --- | --- | --- | --- | --- | --- |
| −0.254 | 1.40×10¹⁶ | 0.0020 | 0.0000 | 0.0000 | 0.0008 | 0.0000 | 0.0000 |
| −0.234 | 3.04×10¹⁶ | 0.0044 | 0.0000 | 0.0000 | 0.0016 | 0.0000 | 0.0001 |
| −0.214 | 6.59×10¹⁶ | 0.0095 | −0.0001 | 0.0000 | 0.0036 | 0.0000 | 0.0002 |
| −0.194 | 1.43×10¹⁷ | 0.0205 | −0.0002 | −0.0001 | 0.0077 | 0.0000 | 0.0004 |
| −0.174 | 3.10×10¹⁷ | 0.0445 | −0.0003 | −0.0002 | 0.0167 | 0.0000 | 0.0010 |
| −0.154 | 6.71×10¹⁷ | 0.0963 | −0.0007 | −0.0004 | 0.0362 | −0.0001 | 0.0021 |
| −0.134 | 1.45×10¹⁸ | 0.2084 | −0.0016 | −0.0009 | 0.0783 | −0.0001 | 0.0046 |
| −0.114 | 3.14×10¹⁸ | 0.4495 | −0.0034 | −0.0019 | 0.1685 | −0.0003 | 0.0098 |
| −0.094 | 6.77×10¹⁸ | 0.9641 | −0.0072 | −0.0040 | 0.3599 | −0.0006 | 0.0209 |
| −0.074 | 1.45×10¹⁹ | 2.0435 | −0.0153 | −0.0085 | 0.7563 | −0.0013 | 0.0437 |
| −0.054 | 3.07×10¹⁹ | 4.2256 | −0.0313 | −0.0175 | 1.5358 | −0.0027 | 0.0882 |
| −0.034 | 6.35×10¹⁹ | 8.3200 | −0.0604 | −0.0343 | 2.9143 | −0.0053 | 0.1653 |

Between those rows, the 1.2×10¹⁷ electrons per cm³ of a net doping of 10¹⁷ have this σ/τ, in the same unit:

```
    0.016937    -0.000127    -0.000071
   -0.000127     0.006370    -0.000010
   -0.000071    -0.000010     0.000371
```

Dividing by ne²/mₑ = 0.3322, also in that unit, gives 1/m in 1/mₑ:

```
    0.05099    -0.00038    -0.00021
   -0.00038     0.01918    -0.00003
   -0.00021    -0.00003     0.00112
```

Its principal masses are 20 along [1 0 0], over 30 along [0 1 0] and over 30 along [0 0 1]. The conductivity mass of grains side by side is their harmonic mean, 42.1 mₑ, which says only that the band is flat and its carriers are localised. The Fermi level lies 0.199 eV from the edge, inside the gap, where one parabolic band of free electrons would hold 1.12×10¹⁶ per cm³. The density-of-states mass is therefore (1.18×10¹⁷/1.12×10¹⁶)^(2/3) = 4.80 mₑ.

With four different tenths of the k-points left out of the fit, though never the two at the edges, the conductivity mass is 42.09, 42.09, 41.98 and 42.14. Its largest change, 0.10 mₑ, is taken as the error from the sampling. BoltzTraP2's four fits and sums, for both carriers, took 47 s on 4 CPUs (AMD EPYC).

Hotter carriers reach further from the edge, where a band is no longer a parabola and other valleys begin:

| Carriers | T (K) | Lightest | Middle | Heaviest | Conductivity mass | Density-of-states mass |
| --- | --- | --- | --- | --- | --- | --- |
| holes | 300 | 15.5 | over 30 | over 30 | over 30 | 7.41 |
| holes | 600 | 28.3 | over 30 | over 30 | over 30 | 6.26 |
| holes | 900 | over 30 | over 30 | over 30 | over 30 | 5.54 |
| electrons | 300 | 19.6 | over 30 | over 30 | over 30 | 4.80 |
| electrons | 600 | over 30 | over 30 | over 30 | over 30 | 3.94 |
| electrons | 900 | over 30 | over 30 | over 30 | over 30 | 3.34 |

### The undoped crystal

A band holds carriers as N = 2(m kT/2πħ²)^(3/2) levels at its edge would, with m the density-of-states mass above. Heat then excites nᵢ = √(N_c N_v) exp(−E_g/2kT) of each kind. The gap is 0.464 eV, as these bands have it, with no hybrid's correction, which may make nᵢ too high, and is kept at its value for atoms at rest.

| T (K) | N_c (per cm³) | N_v (per cm³) | E_g/2kT | nᵢ (per cm³) | Fermi level above the valence top (eV) |
| --- | --- | --- | --- | --- | --- |
| 300 | 2.64×10²⁰ | 5.06×10²⁰ | 8.98 | 4.59×10¹⁶ | 0.241 |
| 600 | 5.55×10²⁰ | 1.11×10²¹ | 4.49 | 8.80×10¹⁸ | 0.250 |
| 900 | 7.97×10²⁰ | 1.70×10²¹ | 2.99 | 5.83×10¹⁹ | 0.262 |

### Limits

A mass's error bar is its largest change when a tenth of the k-points is left out of the fit. That covers the sampling alone, and not the functional or the model. Heat excites so many carriers across this gap that a net doping of 10¹⁷ means 1.2×10¹⁷ holes or 1.2×10¹⁷ electrons per cm³ at 300 K, and the masses are for those. Any open shell's filling is the one in which the run settled, and wasn't compared with others. No Boltzmann mobility is given. Moments that heat has disordered would scatter the carriers and change their bands, which this calculation leaves out. Whether the crystal can be doped is a question for its defects.

## Thermoelectric transport in Li2Pb3XeO9 (S98)

The bands are VASP's, in r²SCAN, with a Hubbard U where the polymorph has one.

The values are those of state S98, which stands for the polymorph. The bands, and any rates of scattering, are those of the calculation of the carriers.

### From the bands alone

The Seebeck coefficient S is the mean entropy that a carrier takes with it, over its charge. It depends on how the time between collisions changes with energy, and not on its size, so with few carriers, all of one kind, the bands nearly settle it. Rigid bands are filled to each doping. Two simple models show how much it hangs on the scattering: one time for all carriers, and a rate in proportion to the density of states, as sound waves give. σ/τ is the conductivity for each second of that one time. A mean S is tr(σS)/tr σ, in which each direction counts by its conductivity, so off-diagonal terms can put it outside the three entries shown. The second model's rate can turn the sign of S, which is that model's doing and no prediction. Where heat excites about as many carriers as the doping gives, electrons and holes cancel in S, which then hangs on the gap and on the ratio of their times.

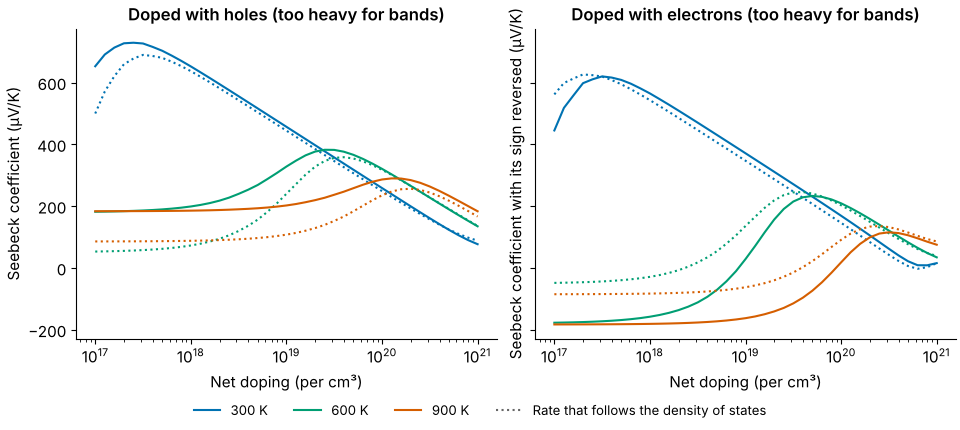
The Seebeck coefficient of Li2Pb3XeO9 (S98) from its bands alone, for grains side by side. Solid lines give every carrier the same time between collisions, and dotted ones a rate of scattering in proportion to the density of states. Where the carriers are too heavy for bands, the values are only formal.

With holes, which are too heavy for band transport, so that these are formal values, BoltzTraP2's sums give the following, with S in μV/K:

| T (K) | Net doping per cm³ | Fermi level into the band (eV) | S xx | S yy | S zz | Mean S | Mean S in the second model | σ/τ (S/(m s)) |
| --- | --- | --- | --- | --- | --- | --- | --- | --- |
| 300 | 10¹⁷ | −0.216 | +481 | +755 | +251 | +653 | +500 | 1.19×10¹⁴ |
| 300 | 3×10¹⁷ | −0.192 | +705 | +739 | +612 | +727 | +687 | 2.81×10¹⁴ |
| 300 | 10¹⁸ | −0.161 | +663 | +648 | +612 | +652 | +637 | 9.02×10¹⁴ |
| 300 | 3×10¹⁸ | −0.133 | +574 | +554 | +528 | +560 | +547 | 2.69×10¹⁵ |
| 300 | 10¹⁹ | −0.101 | +471 | +451 | +425 | +457 | +444 | 8.94×10¹⁵ |
| 300 | 3×10¹⁹ | −0.072 | +377 | +356 | +330 | +362 | +350 | 2.65×10¹⁶ |
| 300 | 10²⁰ | −0.040 | +275 | +251 | +225 | +258 | +249 | 8.44×10¹⁶ |
| 300 | 3×10²⁰ | −0.007 | +184 | +155 | +127 | +165 | +161 | 2.23×10¹⁷ |
| 300 | 10²¹ | +0.040 | +98 | +59 | +14 | +77 | +88 | 5.01×10¹⁷ |
| 600 | 10¹⁷ | −0.250 | +11 | +367 | −131 | +182 | +53 | 7.21×10¹⁵ |
| 600 | 3×10¹⁷ | −0.249 | +15 | +368 | −128 | +186 | +57 | 7.24×10¹⁵ |
| 600 | 10¹⁸ | −0.247 | +31 | +374 | −117 | +199 | +73 | 7.35×10¹⁵ |
| 600 | 3×10¹⁸ | −0.241 | +77 | +390 | −83 | +237 | +116 | 7.65×10¹⁵ |
| 600 | 10¹⁹ | −0.222 | +216 | +414 | +42 | +328 | +240 | 9.40×10¹⁵ |
| 600 | 3×10¹⁹ | −0.182 | +359 | +394 | +235 | +382 | +354 | 1.75×10¹⁶ |
| 600 | 10²⁰ | −0.122 | +336 | +309 | +254 | +321 | +318 | 5.13×10¹⁶ |
| 600 | 3×10²⁰ | −0.061 | +251 | +216 | +172 | +232 | +232 | 1.44×10¹⁷ |
| 600 | 10²¹ | +0.018 | +155 | +117 | +61 | +135 | +136 | 4.02×10¹⁷ |
| 900 | 10¹⁷ | −0.262 | +81 | +300 | −53 | +183 | +86 | 3.40×10¹⁶ |
| 900 | 3×10¹⁷ | −0.262 | +82 | +300 | −53 | +184 | +86 | 3.40×10¹⁶ |
| 900 | 10¹⁸ | −0.261 | +84 | +300 | −52 | +185 | +88 | 3.41×10¹⁶ |
| 900 | 3×10¹⁸ | −0.260 | +89 | +302 | −49 | +189 | +92 | 3.43×10¹⁶ |
| 900 | 10¹⁹ | −0.255 | +105 | +306 | −39 | +202 | +108 | 3.52×10¹⁶ |
| 900 | 3×10¹⁹ | −0.242 | +152 | +314 | −7 | +234 | +149 | 3.83×10¹⁶ |
| 900 | 10²⁰ | −0.199 | +255 | +309 | +93 | +286 | +235 | 5.49×10¹⁶ |
| 900 | 3×10²⁰ | −0.125 | +281 | +253 | +158 | +266 | +246 | 1.21×10¹⁷ |
| 900 | 10²¹ | −0.018 | +210 | +161 | +92 | +183 | +166 | 3.49×10¹⁷ |

With four different tenths of the k-points left out of the fit, the mean S at 300 K and 10¹⁹ holes per cm³ is +456.5, +456.7, +456.5 and +456.7.

With electrons, which are too heavy for band transport, so that these are formal values, BoltzTraP2's sums give the following, with S in μV/K:

| T (K) | Net doping per cm³ | Fermi level into the band (eV) | S xx | S yy | S zz | Mean S | Mean S in the second model | σ/τ (S/(m s)) |
| --- | --- | --- | --- | --- | --- | --- | --- | --- |
| 300 | 10¹⁷ | −0.199 | −609 | −126 | −633 | −445 | −562 | 9.60×10¹³ |
| 300 | 3×10¹⁷ | −0.175 | −659 | −522 | −622 | −620 | −622 | 2.12×10¹⁴ |
| 300 | 10¹⁸ | −0.144 | −579 | −529 | −531 | −565 | −543 | 6.72×10¹⁴ |
| 300 | 3×10¹⁸ | −0.116 | −486 | −446 | −437 | −474 | −451 | 2.00×10¹⁵ |
| 300 | 10¹⁹ | −0.084 | −382 | −343 | −333 | −371 | −347 | 6.58×10¹⁵ |
| 300 | 3×10¹⁹ | −0.055 | −287 | −246 | −237 | −275 | −252 | 1.90×10¹⁶ |
| 300 | 10²⁰ | −0.021 | −180 | −137 | −128 | −169 | −146 | 5.59×10¹⁶ |
| 300 | 3×10²⁰ | +0.015 | −79 | −25 | −14 | −67 | −47 | 1.17×10¹⁷ |
| 300 | 10²¹ | +0.089 | −20 | +15 | +188 | −15 | −15 | 1.36×10¹⁷ |
| 600 | 10¹⁷ | −0.214 | +6 | +365 | −134 | +177 | +49 | 7.20×10¹⁵ |
| 600 | 3×10¹⁷ | −0.213 | +1 | +363 | −137 | +173 | +44 | 7.18×10¹⁵ |
| 600 | 10¹⁸ | −0.211 | −15 | +355 | −147 | +158 | +29 | 7.13×10¹⁵ |
| 600 | 3×10¹⁸ | −0.205 | −58 | +332 | −174 | +115 | −14 | 6.98×10¹⁵ |
| 600 | 10¹⁹ | −0.186 | −176 | +224 | −232 | −29 | −136 | 7.17×10¹⁵ |
| 600 | 3×10¹⁹ | −0.146 | −270 | −42 | −247 | −210 | −243 | 1.07×10¹⁶ |
| 600 | 10²⁰ | −0.084 | −222 | −162 | −168 | −209 | −203 | 2.80×10¹⁶ |
| 600 | 3×10²⁰ | −0.018 | −132 | −99 | −63 | −125 | −116 | 6.74×10¹⁶ |
| 600 | 10²¹ | +0.088 | −31 | −53 | +96 | −34 | −39 | 1.20×10¹⁷ |
| 900 | 10¹⁷ | −0.202 | +81 | +299 | −54 | +183 | +85 | 3.40×10¹⁶ |
| 900 | 3×10¹⁷ | −0.202 | +80 | +299 | −54 | +183 | +85 | 3.39×10¹⁶ |
| 900 | 10¹⁸ | −0.202 | +78 | +299 | −55 | +181 | +83 | 3.39×10¹⁶ |
| 900 | 3×10¹⁸ | −0.200 | +73 | +297 | −58 | +177 | +79 | 3.37×10¹⁶ |
| 900 | 10¹⁹ | −0.195 | +56 | +291 | −67 | +163 | +63 | 3.30×10¹⁶ |
| 900 | 3×10¹⁹ | −0.182 | +9 | +270 | −89 | +118 | +18 | 3.18×10¹⁶ |
| 900 | 10²⁰ | −0.138 | −101 | +160 | −119 | −18 | −91 | 3.33×10¹⁶ |
| 900 | 3×10²⁰ | −0.058 | −136 | −42 | −78 | −115 | −133 | 5.42×10¹⁶ |
| 900 | 10²¹ | +0.077 | −65 | −117 | +50 | −75 | −86 | 1.10×10¹⁷ |

With four different tenths of the k-points left out of the fit, the mean S at 300 K and 10¹⁹ electrons per cm³ is −371.0, −371.1, −370.9 and −371.0.

### Limits

The error bar on a Seebeck coefficient from the bands alone is its largest change when a tenth of the k-points is left out of the fit. That covers the sampling alone, and not the functional or the model. Heat excites so many carriers across this gap that a net doping of 10¹⁷ means 1.2×10¹⁷ holes or 1.2×10¹⁷ electrons per cm³ at 300 K, and the masses are for those. No Hubbard term is added. The moments were started parallel, which needn't be the lowest order, and the cell ended with 12.0 μB. That state is kept at every temperature. That parts the two spins' edges by 19 meV for holes and 1054 meV for electrons. Once heat disorders the moments both spins would count alike, which can double a band's effective density of states and add up to (k/e) ln 2 to the size of its Seebeck coefficient. Any open shell's filling is the one in which the run settled, and wasn't compared with others. No power factor is given. Moments that heat has disordered would scatter the carriers and change their bands, which this calculation leaves out. The holes are so heavy that they may hop, and the Seebeck coefficient of a band then doesn't apply. The electrons are so heavy that they may hop, and the Seebeck coefficient of a band then doesn't apply. The bands are taken as rigid, and as they are at 0 K. Whether the crystal can be doped so far, or survives these temperatures, isn't decided here.
